# Simulated properties of Fe5Pd4O2F14, polymorph S326

The nominal charges in Fe5Pd4O2F14 are Fe +2, Pd +2, O -2 and F -1. A structure search gave the polymorphs and their orderings their names. “The learned potential” is the interatomic potential of that search. These logs supplement a report on the compound, whose other calculations supply the inputs that aren't derived here.

S326, an ordered state, as partly relaxed in r²SCAN+rVV10 with no U, in fractional coordinates:
P1; a 4.924, b 5.303, c 24.740, α 86.6, β 89.7, γ 89.8
Fe 0.066 0.026 0.000
Fe 0.739 0.792 0.497
Fe 0.905 0.260 0.595
Fe 0.248 0.646 0.395
Fe 0.269 0.551 0.903
Fe 0.600 0.259 0.100
Fe 0.774 0.051 0.868
Fe 0.104 0.746 0.119
Fe 0.411 0.744 0.626
Fe 0.735 0.148 0.370
Pd 0.497 0.325 0.745
Pd 0.496 0.827 0.750
Pd 0.551 0.715 0.244
Pd 0.047 0.469 0.247
Pd 0.971 0.562 0.739
Pd 0.982 0.061 0.727
Pd 0.047 0.966 0.246
Pd 0.568 0.217 0.236
O 0.726 0.073 0.790
O 0.211 0.732 0.194
O 0.328 0.600 0.699
O 0.849 0.203 0.294
F 0.490 0.438 0.352
F 0.087 0.761 0.461
F 0.951 0.987 0.548
F 0.623 0.063 0.632
F 0.931 0.751 0.045
F 0.396 0.564 0.084
F 0.093 0.838 0.861
F 0.247 0.319 0.969
F 0.237 0.448 0.598
F 0.128 0.015 0.648
F 0.034 0.339 0.398
F 0.928 0.817 0.364
F 0.970 0.370 0.873
F 0.795 0.010 0.947
F 0.875 0.452 0.134
F 0.792 0.965 0.132
F 0.281 0.795 0.960
F 0.455 0.258 0.874
F 0.803 0.248 0.035
F 0.296 0.047 0.071
F 0.454 0.837 0.548
F 0.798 0.454 0.531
F 0.549 0.596 0.445
F 0.649 0.075 0.448
F 0.584 0.724 0.874
F 0.373 0.227 0.164
F 0.753 0.551 0.632
F 0.418 0.936 0.357
Fe has 6 O/F at 1.89–2.15 Å; Pd has 1 or 2 O/F at 1.97–2.11 Å; Pd–Pd contacts of 2.63 Å.
By those neighbours, the Fe polyhedra share corners and edges with one another and form sheets; the Pd polyhedra share corners with one another and form chains. All the bonds between cations and anions together form a three-dimensional network.

A calculation below may use another cell or other axes, or relax the structure again.

## Thermal expansion and heat capacity of polymorph S326

The phonons here are calculated in the learned interatomic potential that was used for the structure search.

A harmonic crystal doesn't expand. A real one does because its frequencies change with strain, so that straining it can lower the phonons' free energy at the cost of some elastic energy. Two routes are taken. The first expands to first order about the static structure, which gives every direction. The second finds the least of the free energy over several volumes, which also gives the bulk modulus against temperature, but it keeps the static shape of the cell at each volume. Neither includes the change of frequency that the phonons' own amplitudes bring.

### Polymorph S326

The structure (P1, 50 atoms) was taken from DFT and relaxed again in the learned potential, since phonons need a structure at rest in the forces that are used. Its volume went from 12.896 to 12.977 Å³ per atom, a change of 0.6%, and the furthest that an atom moved within the cell was 0.328 Å. The conventional cell is then a = 4.971, b = 5.274 and c = 24.798 Å, with α = 86.6°, β = 89.1° and γ = 89.5°.

The force constants come from moving each of the 50 atoms of the primitive cell by ±0.02 Å along three axes, in a supercell of 2900 atoms whose shortest repeat is 36.4 Å. On a mesh of 12×12×2 wave vectors, which avoids Γ, the frequencies reach 20.40 THz and average 8.61 THz. The lowest is 0.36 THz, so none is imaginary.

The mesh's modes are spread as follows, per atom of the crystal. Each mode is divided among the elements by their shares of its kinetic energy.

| Frequency (THz) | All | O | F | Fe | Pd |
| --- | --- | --- | --- | --- | --- |
| 0.00 to 0.68 | 0.0021 | 0.0001 | 0.0005 | 0.0005 | 0.0010 |
| 0.68 to 1.36 | 0.0547 | 0.0008 | 0.0043 | 0.0040 | 0.0456 |
| 1.36 to 2.04 | 0.0818 | 0.0025 | 0.0273 | 0.0172 | 0.0347 |
| 2.04 to 2.72 | 0.1314 | 0.0033 | 0.0526 | 0.0300 | 0.0455 |
| 2.72 to 3.40 | 0.1653 | 0.0030 | 0.0668 | 0.0322 | 0.0632 |
| 3.40 to 4.08 | 0.1896 | 0.0025 | 0.0844 | 0.0344 | 0.0683 |
| 4.08 to 4.76 | 0.1811 | 0.0027 | 0.0914 | 0.0342 | 0.0529 |
| 4.76 to 5.44 | 0.1842 | 0.0013 | 0.1072 | 0.0359 | 0.0398 |
| 5.44 to 6.12 | 0.1708 | 0.0010 | 0.0984 | 0.0366 | 0.0348 |
| 6.12 to 6.80 | 0.1640 | 0.0012 | 0.0908 | 0.0380 | 0.0340 |
| 6.80 to 7.48 | 0.1382 | 0.0010 | 0.0898 | 0.0312 | 0.0162 |
| 7.48 to 8.16 | 0.1242 | 0.0010 | 0.0854 | 0.0236 | 0.0142 |
| 8.16 to 8.84 | 0.1046 | 0.0004 | 0.0753 | 0.0237 | 0.0051 |
| 8.84 to 9.52 | 0.1150 | 0.0004 | 0.0865 | 0.0268 | 0.0012 |
| 9.52 to 10.20 | 0.1272 | 0.0008 | 0.0938 | 0.0312 | 0.0014 |
| 10.20 to 10.88 | 0.0972 | 0.0009 | 0.0622 | 0.0332 | 0.0009 |
| 10.88 to 11.56 | 0.0981 | 0.0017 | 0.0538 | 0.0414 | 0.0011 |
| 11.56 to 12.24 | 0.0767 | 0.0014 | 0.0415 | 0.0333 | 0.0006 |
| 12.24 to 12.92 | 0.0874 | 0.0051 | 0.0597 | 0.0219 | 0.0007 |
| 12.92 to 13.60 | 0.1101 | 0.0359 | 0.0566 | 0.0148 | 0.0028 |
| 13.60 to 14.28 | 0.0932 | 0.0373 | 0.0437 | 0.0081 | 0.0041 |
| 14.28 to 14.96 | 0.1169 | 0.0264 | 0.0751 | 0.0119 | 0.0035 |
| 14.96 to 15.64 | 0.1218 | 0.0267 | 0.0765 | 0.0148 | 0.0037 |
| 15.64 to 16.32 | 0.0554 | 0.0161 | 0.0319 | 0.0060 | 0.0014 |
| 16.32 to 17.00 | 0.0296 | 0.0069 | 0.0198 | 0.0024 | 0.0005 |
| 17.00 to 17.68 | 0.0319 | 0.0078 | 0.0210 | 0.0026 | 0.0004 |
| 17.68 to 18.36 | 0.0828 | 0.0195 | 0.0559 | 0.0064 | 0.0010 |
| 18.36 to 19.04 | 0.0242 | 0.0011 | 0.0208 | 0.0022 | 0.0001 |
| 19.04 to 19.72 | 0.0006 | 0.0000 | 0.0005 | 0.0001 | 0.0000 |
| 19.72 to 20.40 | 0.0400 | 0.0312 | 0.0066 | 0.0011 | 0.0011 |

#### Heat capacity and entropy

With x = hν/kT, a mode adds k·x²eˣ/(eˣ − 1)² to the heat capacity, k[x/(eˣ − 1) − ln(1 − e⁻ˣ)] to the entropy, and hν/2 + kT ln(1 − e⁻ˣ) to the free energy. These are averaged over the mesh, and given per atom. The mean square frequency is 97.76 THz², which corresponds to a Debye temperature of (h/k)·√(5⟨ν²⟩/3) = 613 K.

| T (K) | Free energy (meV) | Energy (meV) | Entropy (k) | Cv (k) | Cv (J/(g K)) |
| --- | --- | --- | --- | --- | --- |
| 0 | 53.44 | 53.44 | 0.0000 | 0.0000 | 0.0000 |
| 30 | 53.38 | 53.59 | 0.0807 | 0.1939 | 0.0402 |
| 40 | 53.28 | 53.82 | 0.1556 | 0.3366 | 0.0698 |
| 50 | 53.11 | 54.17 | 0.2471 | 0.4902 | 0.1016 |
| 75 | 52.29 | 55.64 | 0.5182 | 0.8673 | 0.1798 |
| 100 | 50.86 | 57.88 | 0.8147 | 1.2024 | 0.2492 |
| 125 | 48.78 | 60.79 | 1.1148 | 1.4895 | 0.3087 |
| 150 | 46.06 | 64.26 | 1.4083 | 1.7305 | 0.3587 |
| 200 | 38.78 | 72.55 | 1.9592 | 2.0928 | 0.4338 |
| 250 | 29.26 | 82.13 | 2.4540 | 2.3351 | 0.4840 |
| 300 | 17.71 | 92.56 | 2.8952 | 2.4984 | 0.5178 |
| 350 | 4.38 | 103.58 | 3.2893 | 2.6111 | 0.5412 |
| 400 | −10.57 | 115.01 | 3.6434 | 2.6912 | 0.5578 |
| 450 | −26.97 | 126.74 | 3.9640 | 2.7496 | 0.5699 |
| 500 | −44.69 | 138.69 | 4.2560 | 2.7933 | 0.5789 |
| 600 | −83.64 | 163.04 | 4.7710 | 2.8528 | 0.5913 |
| 700 | −126.71 | 187.79 | 5.2138 | 2.8901 | 0.5990 |
| 800 | −173.34 | 212.81 | 5.6014 | 2.9150 | 0.6042 |
| 900 | −223.13 | 238.01 | 5.9458 | 2.9324 | 0.6078 |
| 1000 | −275.72 | 263.34 | 6.2555 | 2.9449 | 0.6104 |

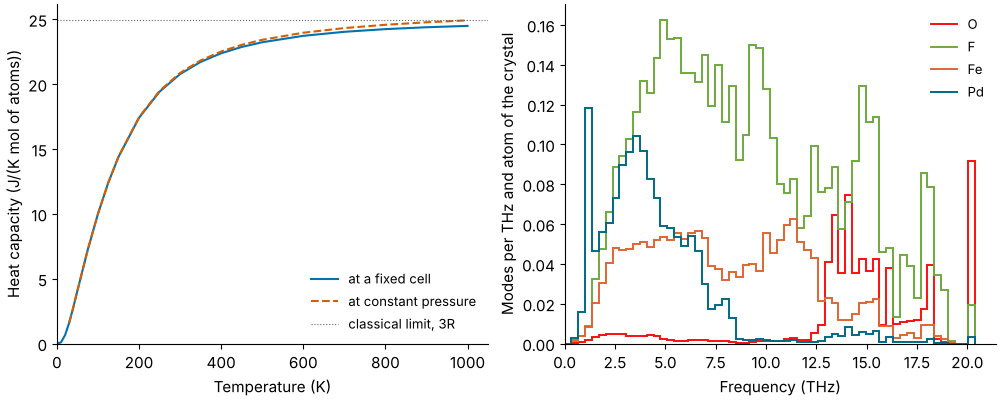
The lattice's heat capacity in S326 (left), and the density of the phonons from which it comes, divided among the elements by their shares of each mode's kinetic energy (right).

#### Stiffness

The cell was strained by ±0.6% in each of the six Voigt directions, with shears as engineering strains, and its atoms were relaxed each time. x, y and z are the Cartesian axes in which the conventional cell's unit vectors are a = (1.000, 0.002, 0.004), b = (0.006, 1.000, 0.000), c = (0.011, 0.059, 0.998). Stresses are in GPa, and positive in tension.

| Strain | xx | yy | zz | yz | xz | xy | Energy (meV/atom) | Largest shift (Å) |
| --- | --- | --- | --- | --- | --- | --- | --- | --- |
| +xx | 0.585 | 0.271 | 0.179 | 0.015 | −0.046 | −0.021 | 0.143 | 0.029 |
| −xx | −0.605 | −0.288 | −0.184 | −0.016 | 0.046 | 0.025 | 0.146 | 0.028 |
| +yy | 0.274 | 0.853 | 0.223 | −0.021 | −0.015 | −0.003 | 0.209 | 0.033 |
| −yy | −0.286 | −0.873 | −0.224 | 0.026 | 0.014 | 0.003 | 0.211 | 0.033 |
| +zz | 0.177 | 0.220 | 0.733 | −0.037 | −0.030 | −0.016 | 0.179 | 0.025 |
| −zz | −0.185 | −0.225 | −0.747 | 0.037 | 0.029 | 0.017 | 0.181 | 0.026 |
| +yz | 0.016 | −0.023 | −0.036 | 0.180 | −0.020 | −0.021 | 0.045 | 0.016 |
| −yz | −0.015 | 0.024 | 0.037 | −0.181 | 0.020 | 0.022 | 0.045 | 0.017 |
| +xz | −0.046 | −0.014 | −0.029 | −0.020 | 0.161 | 0.018 | 0.040 | 0.015 |
| −xz | 0.047 | 0.014 | 0.029 | 0.020 | −0.161 | −0.018 | 0.040 | 0.015 |
| +xy | −0.024 | −0.005 | −0.016 | −0.021 | 0.018 | 0.327 | 0.081 | 0.016 |
| −xy | 0.021 | 0.002 | 0.014 | 0.022 | −0.017 | −0.326 | 0.081 | 0.016 |

Each column of the stiffness is the difference between two such stresses over 0.012. So C₁₁ = (0.585 − (−0.605))/0.012 = 99.2 GPa. Making the matrix symmetric and giving it the relaxed structure's symmetry changes no entry by more than 0.2 GPa.

| C (GPa) | xx | yy | zz | yz | xz | xy |
| --- | --- | --- | --- | --- | --- | --- |
| xx | 99.2 | 46.6 | 30.2 | 2.6 | −7.7 | −3.8 |
| yy | 46.6 | 143.8 | 37.2 | −3.9 | −2.4 | −0.6 |
| zz | 30.2 | 37.2 | 123.3 | −6.1 | −4.9 | −2.6 |
| yz | 2.6 | −3.9 | −6.1 | 30.1 | −3.3 | −3.6 |
| xz | −7.7 | −2.4 | −4.9 | −3.3 | 26.9 | 3.0 |
| xy | −3.8 | −0.6 | −2.6 | −3.6 | 3.0 | 54.4 |

Its least eigenvalue is 24.1 GPa, so it resists every strain. Its inverse is the compliance S, and one over the sum of S's upper left nine entries is the static bulk modulus under even pressure, 62.5 GPa.

#### Grüneisen parameters

The force constants were calculated again in each of the twelve strained cells. A mode with eigenvector e and angular frequency ω then has γᵢ = −⟨e|∂D/∂εᵢ|e⟩/(2ω²) = −∂ln ω/∂εᵢ, where D is the dynamical matrix, and its volume parameter is the mean of γ along x, y and z. The optical modes at Γ are these. Modes within 0.005 THz share their mean. No separate long-range electric term is added to the phonons, so the splitting of longitudinal from transverse optical modes is missing at Γ and rough near it.

| Mode | THz | Mostly | γ xx | γ yy | γ zz | γ volume |
| --- | --- | --- | --- | --- | --- | --- |
| 4 | 0.74 | Pd 50% | −1.43 | −1.56 | −2.02 | −1.67 |
| 5 | 0.85 | Pd 73% | −0.37 | −1.03 | −1.08 | −0.82 |
| 6 | 0.95 | Pd 39% | −0.59 | 0.24 | 0.52 | 0.06 |
| 7 | 1.10 | Pd 70% | −4.48 | −2.70 | −1.53 | −2.91 |
| 8 | 1.11 | F 35% | −1.86 | 1.95 | −1.14 | −0.35 |
| 9 | 1.24 | Pd 79% | −6.56 | 0.07 | −2.86 | −3.12 |
| 10 | 1.33 | Pd 50% | −0.96 | −1.60 | −0.87 | −1.14 |
| 11 | 1.45 | Pd 41% | −0.22 | −0.36 | −1.08 | −0.55 |
| 12 | 1.82 | F 38% | −0.34 | 0.03 | −0.36 | −0.22 |
| 13 | 1.93 | F 51% | −1.03 | −0.41 | −1.07 | −0.84 |
| 14 | 1.97 | Pd 35% | 0.37 | 0.36 | −0.20 | 0.18 |
| 15 | 2.08 | F 58% | −0.39 | 1.16 | −0.84 | −0.02 |
| 16 | 2.29 | F 44% | 0.76 | −0.11 | −0.16 | 0.17 |
| 17 | 2.31 | F 67% | −0.24 | −0.78 | −1.30 | −0.77 |
| 18 | 2.38 | F 50% | 1.13 | −0.04 | 0.20 | 0.43 |
| 19 | 2.58 | F 61% | 2.91 | 0.44 | 0.26 | 1.20 |
| 20 | 2.78 | Pd 64% | 4.70 | 0.90 | 0.95 | 2.18 |
| 21 | 2.84 | Pd 73% | 4.72 | 0.25 | 1.19 | 2.06 |
| 22 | 2.92 | F 58% | 1.78 | 1.23 | 0.38 | 1.13 |
| 23 | 2.99 | F 42% | 2.21 | −0.60 | −0.42 | 0.40 |
| 24 | 3.07 | F 76% | 1.97 | 2.96 | −0.30 | 1.54 |
| 25 | 3.18 | F 47% | 1.63 | 0.89 | 0.22 | 0.91 |
| 26 | 3.26 | F 56% | −0.02 | 0.53 | 0.47 | 0.33 |
| 27 | 3.36 | F 48% | 1.11 | 0.78 | 0.25 | 0.71 |
| 28 | 3.44 | Pd 71% | 0.78 | −0.05 | 0.20 | 0.31 |
| 29 | 3.56 | F 53% | 1.36 | 0.82 | −0.26 | 0.64 |
| 30 | 3.65 | F 44% | 2.20 | 0.60 | 0.95 | 1.25 |
| 31 | 3.71 | Pd 46% | 1.37 | −0.20 | −0.38 | 0.27 |
| 32 | 3.79 | Pd 42% | 1.61 | 0.24 | 0.28 | 0.71 |
| 33 | 3.86 | Pd 59% | 0.88 | −0.28 | 0.14 | 0.25 |
| 34 | 3.90 | F 43% | 1.22 | 0.38 | 0.02 | 0.54 |
| 35 | 3.97 | Pd 46% | 1.55 | 0.67 | 0.27 | 0.83 |
| 36 | 4.09 | F 46% | 0.27 | 0.22 | 0.23 | 0.24 |
| 37 | 4.33 | F 79% | 5.57 | 4.87 | 1.62 | 4.02 |
| 38 | 4.44 | F 59% | 1.02 | 0.37 | 0.82 | 0.74 |
| 39 | 4.58 | F 57% | 1.43 | 1.04 | 0.81 | 1.10 |
| 40 | 4.63 | Pd 50% | 1.45 | 0.90 | 0.47 | 0.94 |
| 41 | 4.72 | F 61% | 1.48 | 1.03 | 0.67 | 1.06 |
| 42 | 4.73 | Pd 44% | 1.48 | 1.03 | 0.67 | 1.06 |
| 43 | 4.80 | Pd 47% | 1.72 | 0.79 | 0.41 | 0.97 |
| 44 | 4.90 | F 75% | 1.15 | 0.68 | 0.66 | 0.83 |
| 45 | 4.92 | F 77% | 1.15 | 0.88 | 0.60 | 0.88 |
| 46 | 5.11 | F 77% | 0.24 | 0.67 | 0.40 | 0.44 |
| 47 | 5.15 | F 61% | 0.79 | 0.65 | 0.50 | 0.65 |
| 48 | 5.23 | F 84% | −0.18 | 0.00 | 0.69 | 0.17 |
| 49 | 5.27 | F 65% | 0.53 | 0.48 | 0.15 | 0.39 |
| 50 | 5.35 | F 88% | −0.37 | −0.04 | 0.11 | −0.10 |
| 51 | 5.56 | F 71% | 0.26 | 0.42 | 0.28 | 0.32 |
| 52 | 5.73 | F 78% | 0.52 | 0.25 | 0.63 | 0.47 |
| 53 | 5.78 | F 38% | 1.34 | 0.67 | 0.63 | 0.88 |
| 54 | 5.82 | F 85% | 0.71 | 0.39 | 1.01 | 0.71 |
| 55 | 5.89 | F 46% | 1.04 | 0.64 | 0.98 | 0.89 |
| 56 | 5.99 | F 52% | 0.42 | 0.71 | 0.56 | 0.56 |
| 57 | 6.02 | F 66% | −0.66 | 0.45 | −0.03 | −0.08 |
| 58 | 6.09 | F 73% | 0.08 | 0.87 | 0.37 | 0.44 |
| 59 | 6.12 | F 66% | 0.83 | 0.87 | 0.49 | 0.73 |
| 60 | 6.21 | F 46% | 0.64 | 0.85 | 1.30 | 0.93 |
| 61 | 6.35 | F 60% | 0.81 | 1.18 | 1.38 | 1.12 |
| 62 | 6.40 | Pd 53% | 0.98 | 2.43 | 0.35 | 1.25 |
| 63 | 6.45 | F 54% | 0.97 | 0.74 | 0.91 | 0.87 |
| 64 | 6.58 | F 47% | 0.40 | 1.62 | 0.07 | 0.70 |
| 65 | 6.63 | Pd 42% | 1.29 | 1.49 | 1.03 | 1.27 |
| 66 | 6.83 | Pd 56% | 0.88 | 2.60 | 0.43 | 1.30 |
| 67 | 6.90 | F 56% | 0.66 | 1.48 | 0.20 | 0.78 |
| 68 | 6.90 | F 64% | 0.51 | 0.85 | 0.41 | 0.59 |
| 69 | 6.96 | F 65% | 0.64 | 0.57 | −0.08 | 0.38 |
| 70 | 7.07 | F 54% | 0.44 | 0.49 | −0.03 | 0.30 |
| 71 | 7.17 | F 63% | 1.28 | 0.39 | 0.36 | 0.68 |
| 72 | 7.24 | F 72% | 0.76 | 0.42 | 0.19 | 0.46 |
| 73 | 7.31 | F 81% | 0.70 | 0.23 | 0.31 | 0.41 |
| 74 | 7.41 | F 84% | 0.65 | 0.84 | 0.67 | 0.72 |
| 75 | 7.66 | F 76% | 0.76 | 0.77 | 0.74 | 0.76 |
| 76 | 7.73 | F 74% | 0.65 | 0.82 | 0.61 | 0.70 |
| 77 | 7.84 | F 84% | 0.58 | 0.25 | 0.10 | 0.31 |
| 78 | 7.86 | F 67% | 0.66 | 0.89 | 0.22 | 0.59 |
| 79 | 7.91 | F 74% | 0.45 | 0.66 | 0.62 | 0.58 |
| 80 | 8.17 | Pd 69% | 0.33 | 2.63 | 0.22 | 1.06 |
| 81 | 8.23 | Pd 66% | 0.41 | 2.57 | 0.36 | 1.11 |
| 82 | 8.44 | F 84% | 0.47 | 1.36 | 0.92 | 0.91 |
| 83 | 8.56 | F 51% | 0.30 | 0.87 | 0.56 | 0.58 |
| 84 | 8.61 | F 72% | 0.80 | 1.18 | 1.03 | 1.00 |
| 85 | 8.96 | F 86% | 0.90 | 1.55 | 1.46 | 1.31 |
| 86 | 9.22 | F 79% | 0.46 | 0.65 | 0.24 | 0.45 |
| 87 | 9.25 | F 75% | 0.36 | 0.65 | 0.30 | 0.44 |
| 88 | 9.41 | F 80% | 0.42 | 0.65 | 0.67 | 0.58 |
| 89 | 9.49 | F 80% | 0.40 | 0.56 | 0.53 | 0.49 |
| 90 | 9.61 | F 75% | 1.05 | 1.29 | 0.91 | 1.08 |
| 91 | 9.63 | F 90% | 0.98 | 1.28 | 0.07 | 0.78 |
| 92 | 9.71 | F 87% | 0.79 | 0.38 | 0.83 | 0.66 |
| 93 | 9.97 | F 59% | 0.25 | 1.10 | 0.54 | 0.63 |
| 94 | 10.01 | F 78% | 0.38 | 0.63 | 0.56 | 0.52 |
| 95 | 10.15 | Fe 50% | 0.89 | 1.16 | 0.58 | 0.88 |
| 96 | 10.21 | F 80% | 0.71 | 0.69 | 0.61 | 0.67 |
| 97 | 10.29 | Fe 52% | 0.82 | 1.54 | 0.29 | 0.88 |
| 98 | 10.50 | F 78% | 1.21 | 1.51 | 0.61 | 1.11 |
| 99 | 10.52 | F 75% | 1.09 | 1.23 | 1.22 | 1.18 |
| 100 | 10.61 | Fe 62% | 0.53 | 1.39 | 0.64 | 0.85 |
| 101 | 10.68 | F 67% | 0.42 | 0.68 | 1.27 | 0.79 |
| 102 | 11.02 | F 54% | 0.80 | 0.66 | 1.89 | 1.12 |
| 103 | 11.07 | F 55% | 0.49 | 0.38 | 2.07 | 0.98 |
| 104 | 11.15 | F 55% | 0.36 | 0.24 | 1.32 | 0.64 |
| 105 | 11.30 | Fe 59% | 0.73 | 1.00 | 0.31 | 0.68 |
| 106 | 11.44 | F 66% | 0.66 | 0.75 | 1.59 | 1.00 |
| 107 | 11.48 | F 65% | 0.66 | 1.13 | 0.61 | 0.80 |
| 108 | 11.56 | F 75% | 1.27 | 1.55 | 0.61 | 1.14 |
| 109 | 11.70 | F 54% | 0.59 | 0.74 | 1.33 | 0.89 |
| 110 | 11.83 | F 57% | 0.88 | 0.85 | 0.33 | 0.69 |
| 111 | 11.86 | Fe 50% | 1.26 | 1.32 | 0.59 | 1.06 |
| 112 | 12.03 | F 49% | 0.75 | 1.03 | 0.84 | 0.87 |
| 113 | 12.38 | F 59% | 1.03 | 0.85 | 0.13 | 0.67 |
| 114 | 12.44 | F 65% | 0.65 | 0.57 | 0.64 | 0.62 |
| 115 | 12.60 | F 79% | 0.94 | 1.01 | 0.81 | 0.92 |
| 116 | 12.84 | F 72% | 0.72 | 1.03 | 1.36 | 1.04 |
| 117 | 12.99 | F 65% | 0.35 | 0.84 | 0.57 | 0.59 |
| 118 | 13.17 | O 83% | 0.11 | 0.08 | 0.83 | 0.34 |
| 119 | 13.30 | O 63% | 0.36 | 0.44 | 0.89 | 0.56 |
| 120 | 13.42 | F 46% | 0.29 | 0.84 | 1.07 | 0.74 |
| 121 | 13.56 | F 71% | 0.99 | 1.10 | 1.04 | 1.05 |
| 122 | 13.62 | F 54% | 0.48 | 0.56 | 0.80 | 0.61 |
| 123 | 13.87 | O 45% | 0.50 | 0.69 | 0.93 | 0.70 |
| 124 | 13.97 | O 55% | 0.43 | 0.64 | 1.11 | 0.73 |
| 125 | 14.20 | F 45% | 0.58 | 0.59 | 0.92 | 0.69 |
| 126 | 14.30 | F 88% | 0.70 | 1.07 | 1.52 | 1.10 |
| 127 | 14.53 | F 51% | 0.73 | 0.56 | 0.95 | 0.75 |
| 128 | 14.70 | F 53% | 0.38 | 0.78 | 1.14 | 0.77 |
| 129 | 14.80 | F 73% | 0.64 | 1.61 | 0.52 | 0.92 |
| 130 | 14.91 | F 79% | 0.77 | 1.04 | 1.05 | 0.95 |
| 131 | 15.07 | O 49% | 0.52 | 0.35 | 0.68 | 0.51 |
| 132 | 15.15 | F 72% | 0.81 | 1.05 | 1.04 | 0.97 |
| 133 | 15.21 | F 63% | 0.68 | 0.80 | 0.72 | 0.73 |
| 134 | 15.44 | F 65% | 0.63 | 0.50 | 0.93 | 0.69 |
| 135 | 15.53 | F 74% | 0.68 | 0.71 | 0.16 | 0.52 |
| 136 | 15.59 | F 66% | 0.67 | 0.50 | 0.30 | 0.49 |
| 137 | 15.65 | F 65% | 0.68 | 1.13 | 0.44 | 0.75 |
| 138 | 15.76 | F 73% | 0.79 | 0.88 | 0.78 | 0.82 |
| 139 | 15.83 | F 80% | 1.40 | 0.76 | 0.53 | 0.90 |
| 140 | 16.17 | O 55% | −0.10 | 0.14 | 0.79 | 0.28 |
| 141 | 16.81 | F 55% | 0.23 | 0.67 | 0.63 | 0.51 |
| 142 | 16.88 | F 57% | 0.53 | 0.77 | 0.69 | 0.66 |
| 143 | 17.70 | F 83% | 0.34 | 0.54 | 0.22 | 0.37 |
| 144 | 17.85 | F 70% | 0.62 | 0.54 | 0.31 | 0.49 |
| 145 | 17.91 | F 70% | 0.62 | 0.83 | 0.64 | 0.70 |
| 146 | 18.21 | F 61% | 0.43 | 0.65 | 0.88 | 0.65 |
| 147 | 18.28 | F 59% | 0.45 | 0.62 | 0.91 | 0.66 |
| 148 | 19.00 | F 91% | 0.28 | 0.47 | 0.69 | 0.48 |
| 149 | 20.34 | O 81% | 0.38 | 0.66 | 1.37 | 0.80 |
| 150 | 20.40 | O 74% | 0.80 | 0.78 | 1.74 | 1.11 |

Over the whole mesh, with the branches numbered by frequency at each wave vector:

| Branch | Range (THz) | Mean γ | Its standard deviation | Heat capacity at 300 K (k) | Mostly |
| --- | --- | --- | --- | --- | --- |
| 1 | 0.36 to 1.24 | −3.52 | 1.71 | 0.998 | Pd 89% |
| 2 | 0.44 to 1.24 | −4.19 | 2.08 | 0.997 | Pd 91% |
| 3 | 0.63 to 1.74 | −0.88 | 0.60 | 0.995 | Pd 45% |
| 4 | 0.74 to 1.93 | −0.55 | 0.71 | 0.994 | Pd 50% |
| 5 | 0.82 to 2.21 | −0.03 | 0.85 | 0.993 | Pd 55% |
| 6 | 1.06 to 2.38 | 0.00 | 0.54 | 0.992 | Pd 48% |
| 7 | 1.09 to 2.52 | 0.08 | 0.57 | 0.991 | Pd 42% |
| 8 | 1.21 to 2.61 | 0.19 | 0.45 | 0.990 | Pd 40% |
| 9 | 1.30 to 2.67 | 0.25 | 0.49 | 0.989 | Pd 37% |
| 10 | 1.37 to 2.75 | 0.25 | 0.46 | 0.988 | F 37% |
| 11 | 1.45 to 2.81 | 0.23 | 0.37 | 0.988 | F 42% |
| 12 | 1.64 to 2.90 | 0.33 | 0.40 | 0.986 | F 40% |
| 13 | 1.94 to 3.00 | 0.40 | 0.43 | 0.985 | F 40% |
| 14 | 2.00 to 3.04 | 0.34 | 0.39 | 0.984 | F 42% |
| 15 | 2.12 to 3.13 | 0.30 | 0.37 | 0.983 | F 44% |
| 16 | 2.31 to 3.18 | 0.32 | 0.37 | 0.982 | F 43% |
| 17 | 2.35 to 3.28 | 0.39 | 0.40 | 0.981 | F 45% |
| 18 | 2.44 to 3.36 | 0.52 | 0.39 | 0.980 | F 45% |
| 19 | 2.64 to 3.46 | 0.62 | 0.42 | 0.979 | F 40% |
| 20 | 2.80 to 3.52 | 0.70 | 0.49 | 0.978 | Pd 42% |
| 21 | 2.84 to 3.60 | 0.77 | 0.47 | 0.977 | F 41% |
| 22 | 2.90 to 3.71 | 0.63 | 0.40 | 0.976 | F 41% |
| 23 | 2.97 to 3.81 | 0.58 | 0.34 | 0.975 | Pd 41% |
| 24 | 3.08 to 3.90 | 0.60 | 0.32 | 0.974 | F 42% |
| 25 | 3.19 to 3.95 | 0.63 | 0.33 | 0.973 | F 44% |
| 26 | 3.26 to 4.01 | 0.58 | 0.33 | 0.972 | F 43% |
| 27 | 3.36 to 4.05 | 0.53 | 0.28 | 0.971 | F 42% |
| 28 | 3.43 to 4.13 | 0.53 | 0.22 | 0.970 | F 46% |
| 29 | 3.56 to 4.19 | 0.61 | 0.29 | 0.969 | F 47% |
| 30 | 3.62 to 4.25 | 0.59 | 0.32 | 0.967 | F 47% |
| 31 | 3.69 to 4.35 | 0.57 | 0.30 | 0.966 | F 46% |
| 32 | 3.75 to 4.37 | 0.62 | 0.32 | 0.965 | F 49% |
| 33 | 3.83 to 4.42 | 0.47 | 0.24 | 0.964 | F 50% |
| 34 | 3.88 to 4.50 | 0.54 | 0.26 | 0.963 | F 51% |
| 35 | 3.95 to 4.55 | 0.53 | 0.23 | 0.962 | F 49% |
| 36 | 4.09 to 4.61 | 0.56 | 0.20 | 0.961 | F 49% |
| 37 | 4.31 to 4.64 | 0.83 | 0.64 | 0.959 | F 54% |
| 38 | 4.44 to 4.71 | 0.66 | 0.30 | 0.957 | F 53% |
| 39 | 4.53 to 4.78 | 0.70 | 0.28 | 0.955 | F 53% |
| 40 | 4.57 to 4.82 | 0.67 | 0.26 | 0.954 | F 50% |
| 41 | 4.70 to 4.89 | 0.72 | 0.31 | 0.953 | F 57% |
| 42 | 4.73 to 4.97 | 0.69 | 0.32 | 0.952 | F 59% |
| 43 | 4.79 to 5.03 | 0.63 | 0.28 | 0.950 | F 61% |
| 44 | 4.87 to 5.10 | 0.75 | 0.23 | 0.949 | F 60% |
| 45 | 4.93 to 5.19 | 0.75 | 0.19 | 0.947 | F 55% |
| 46 | 5.03 to 5.23 | 0.66 | 0.18 | 0.946 | F 57% |
| 47 | 5.06 to 5.29 | 0.69 | 0.21 | 0.944 | F 57% |
| 48 | 5.20 to 5.38 | 0.73 | 0.21 | 0.942 | F 60% |
| 49 | 5.26 to 5.44 | 0.66 | 0.20 | 0.941 | F 58% |
| 50 | 5.32 to 5.54 | 0.70 | 0.28 | 0.939 | F 61% |
| 51 | 5.43 to 5.64 | 0.72 | 0.24 | 0.937 | F 58% |
| 52 | 5.49 to 5.73 | 0.73 | 0.19 | 0.935 | F 57% |
| 53 | 5.55 to 5.78 | 0.68 | 0.21 | 0.934 | F 61% |
| 54 | 5.60 to 5.90 | 0.72 | 0.16 | 0.932 | F 60% |
| 55 | 5.64 to 5.92 | 0.68 | 0.17 | 0.931 | F 58% |
| 56 | 5.68 to 6.04 | 0.74 | 0.17 | 0.929 | F 55% |
| 57 | 5.77 to 6.13 | 0.71 | 0.18 | 0.927 | F 55% |
| 58 | 5.88 to 6.26 | 0.72 | 0.20 | 0.925 | F 56% |
| 59 | 5.97 to 6.35 | 0.79 | 0.21 | 0.923 | F 53% |
| 60 | 6.07 to 6.43 | 0.81 | 0.18 | 0.921 | F 56% |
| 61 | 6.16 to 6.51 | 0.84 | 0.19 | 0.919 | F 53% |
| 62 | 6.20 to 6.61 | 0.81 | 0.23 | 0.917 | F 55% |
| 63 | 6.30 to 6.69 | 0.76 | 0.20 | 0.915 | F 55% |
| 64 | 6.35 to 6.74 | 0.83 | 0.22 | 0.913 | F 52% |
| 65 | 6.40 to 6.96 | 0.76 | 0.17 | 0.911 | F 57% |
| 66 | 6.48 to 7.01 | 0.73 | 0.18 | 0.909 | F 58% |
| 67 | 6.60 to 7.02 | 0.77 | 0.16 | 0.907 | F 60% |
| 68 | 6.69 to 7.24 | 0.73 | 0.20 | 0.904 | F 62% |
| 69 | 6.81 to 7.29 | 0.74 | 0.21 | 0.902 | F 63% |
| 70 | 6.90 to 7.49 | 0.63 | 0.18 | 0.899 | F 66% |
| 71 | 6.98 to 7.52 | 0.63 | 0.20 | 0.897 | F 69% |
| 72 | 7.05 to 7.63 | 0.68 | 0.21 | 0.893 | F 65% |
| 73 | 7.10 to 7.72 | 0.66 | 0.19 | 0.891 | F 68% |
| 74 | 7.22 to 7.76 | 0.71 | 0.21 | 0.888 | F 69% |
| 75 | 7.27 to 7.85 | 0.65 | 0.23 | 0.885 | F 69% |
| 76 | 7.47 to 8.00 | 0.73 | 0.21 | 0.882 | F 69% |
| 77 | 7.56 to 8.11 | 0.76 | 0.22 | 0.880 | F 69% |
| 78 | 7.72 to 8.22 | 0.70 | 0.19 | 0.876 | F 67% |
| 79 | 7.80 to 8.29 | 0.66 | 0.17 | 0.873 | F 65% |
| 80 | 7.94 to 8.40 | 0.71 | 0.16 | 0.869 | F 70% |
| 81 | 8.06 to 8.47 | 0.73 | 0.16 | 0.865 | F 70% |
| 82 | 8.12 to 8.58 | 0.73 | 0.12 | 0.861 | F 77% |
| 83 | 8.19 to 8.81 | 0.69 | 0.12 | 0.859 | F 73% |
| 84 | 8.38 to 8.86 | 0.73 | 0.16 | 0.854 | F 74% |
| 85 | 8.42 to 9.01 | 0.73 | 0.20 | 0.851 | F 73% |
| 86 | 8.77 to 9.22 | 0.70 | 0.12 | 0.844 | F 72% |
| 87 | 8.92 to 9.28 | 0.68 | 0.12 | 0.841 | F 72% |
| 88 | 9.02 to 9.41 | 0.64 | 0.13 | 0.837 | F 75% |
| 89 | 9.18 to 9.49 | 0.56 | 0.15 | 0.834 | F 78% |
| 90 | 9.24 to 9.61 | 0.60 | 0.17 | 0.830 | F 81% |
| 91 | 9.40 to 9.65 | 0.62 | 0.17 | 0.827 | F 80% |
| 92 | 9.52 to 9.72 | 0.65 | 0.18 | 0.824 | F 82% |
| 93 | 9.61 to 9.94 | 0.78 | 0.19 | 0.821 | F 75% |
| 94 | 9.74 to 10.06 | 0.80 | 0.20 | 0.816 | F 77% |
| 95 | 9.83 to 10.17 | 0.92 | 0.09 | 0.812 | F 67% |
| 96 | 9.89 to 10.24 | 0.96 | 0.11 | 0.810 | F 66% |
| 97 | 9.99 to 10.40 | 0.97 | 0.14 | 0.805 | F 69% |
| 98 | 10.11 to 10.59 | 1.00 | 0.13 | 0.801 | F 67% |
| 99 | 10.25 to 10.69 | 1.10 | 0.26 | 0.796 | F 72% |
| 100 | 10.28 to 10.96 | 0.93 | 0.16 | 0.791 | F 59% |
| 101 | 10.38 to 11.20 | 0.92 | 0.14 | 0.787 | F 58% |
| 102 | 10.52 to 11.29 | 0.94 | 0.12 | 0.782 | F 56% |
| 103 | 10.63 to 11.52 | 0.96 | 0.13 | 0.776 | F 56% |
| 104 | 10.71 to 11.79 | 0.91 | 0.15 | 0.771 | F 53% |
| 105 | 10.87 to 11.83 | 0.95 | 0.19 | 0.767 | F 51% |
| 106 | 11.02 to 11.93 | 0.93 | 0.13 | 0.763 | F 54% |
| 107 | 11.35 to 12.17 | 0.89 | 0.08 | 0.757 | F 57% |
| 108 | 11.49 to 12.27 | 0.86 | 0.09 | 0.752 | F 54% |
| 109 | 11.53 to 12.33 | 0.80 | 0.10 | 0.748 | F 50% |
| 110 | 11.86 to 12.41 | 0.86 | 0.11 | 0.739 | F 58% |
| 111 | 11.91 to 12.49 | 0.80 | 0.10 | 0.733 | F 64% |
| 112 | 12.04 to 12.60 | 0.75 | 0.15 | 0.727 | F 70% |
| 113 | 12.18 to 12.67 | 0.72 | 0.11 | 0.723 | F 68% |
| 114 | 12.40 to 13.06 | 0.69 | 0.12 | 0.717 | F 68% |
| 115 | 12.57 to 13.15 | 0.82 | 0.14 | 0.712 | F 69% |
| 116 | 12.83 to 13.24 | 0.78 | 0.16 | 0.704 | F 59% |
| 117 | 12.97 to 13.41 | 0.82 | 0.17 | 0.699 | F 59% |
| 118 | 13.17 to 13.45 | 0.74 | 0.22 | 0.695 | F 44% |
| 119 | 13.22 to 13.58 | 0.69 | 0.16 | 0.691 | F 44% |
| 120 | 13.36 to 13.79 | 0.72 | 0.13 | 0.686 | F 48% |
| 121 | 13.44 to 13.89 | 0.82 | 0.15 | 0.683 | F 56% |
| 122 | 13.62 to 14.05 | 0.64 | 0.09 | 0.677 | F 50% |
| 123 | 13.86 to 14.16 | 0.69 | 0.06 | 0.669 | F 50% |
| 124 | 13.96 to 14.21 | 0.73 | 0.08 | 0.666 | O 53% |
| 125 | 14.19 to 14.33 | 0.71 | 0.06 | 0.660 | F 47% |
| 126 | 14.29 to 14.44 | 0.86 | 0.14 | 0.656 | F 62% |
| 127 | 14.41 to 14.64 | 0.84 | 0.12 | 0.650 | F 65% |
| 128 | 14.48 to 14.71 | 0.84 | 0.08 | 0.646 | F 65% |
| 129 | 14.60 to 14.82 | 0.80 | 0.08 | 0.642 | F 63% |
| 130 | 14.70 to 14.97 | 0.80 | 0.09 | 0.638 | F 67% |
| 131 | 14.77 to 15.07 | 0.74 | 0.12 | 0.634 | F 60% |
| 132 | 14.90 to 15.16 | 0.75 | 0.09 | 0.630 | F 60% |
| 133 | 15.00 to 15.30 | 0.86 | 0.08 | 0.627 | F 70% |
| 134 | 15.14 to 15.43 | 0.70 | 0.15 | 0.621 | F 64% |
| 135 | 15.27 to 15.52 | 0.62 | 0.15 | 0.618 | F 66% |
| 136 | 15.43 to 15.64 | 0.64 | 0.10 | 0.613 | F 58% |
| 137 | 15.47 to 15.73 | 0.78 | 0.14 | 0.611 | F 65% |
| 138 | 15.55 to 16.16 | 0.45 | 0.11 | 0.599 | F 67% |
| 139 | 15.78 to 16.24 | 0.63 | 0.20 | 0.593 | F 60% |
| 140 | 16.14 to 16.51 | 0.45 | 0.23 | 0.584 | O 48% |
| 141 | 16.72 to 17.18 | 0.55 | 0.09 | 0.562 | F 73% |
| 142 | 16.88 to 17.36 | 0.62 | 0.05 | 0.554 | F 71% |
| 143 | 17.33 to 17.80 | 0.58 | 0.13 | 0.536 | F 64% |
| 144 | 17.62 to 18.16 | 0.53 | 0.09 | 0.528 | F 72% |
| 145 | 17.75 to 18.19 | 0.61 | 0.14 | 0.523 | F 73% |
| 146 | 17.95 to 18.39 | 0.56 | 0.14 | 0.517 | F 60% |
| 147 | 18.05 to 18.61 | 0.61 | 0.08 | 0.512 | F 65% |
| 148 | 18.16 to 19.04 | 0.43 | 0.05 | 0.498 | F 88% |
| 149 | 20.06 to 20.36 | 0.85 | 0.08 | 0.445 | O 80% |
| 150 | 20.06 to 20.40 | 1.10 | 0.08 | 0.444 | O 76% |

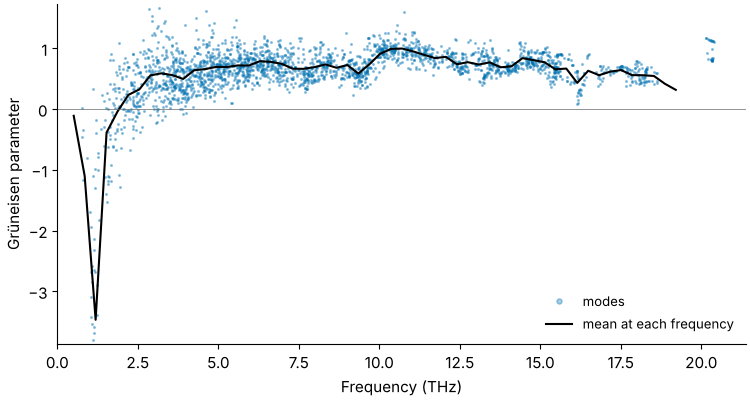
The volume Grüneisen parameters of 2,500 modes of S326 picked at random from the mesh, of which 23 lie outside the plot. A positive one softens as the crystal swells. Modes with a negative one hold 6.0% of the heat capacity at 300 K.

#### Expansion to first order

Warming at a fixed cell builds up a thermal pressure, positive in compression, whose slope with temperature is Σ c·γᵢ/V over the modes, where c is a mode's heat capacity. Letting the cell yield turns that into α = S·Σ c·γ/V. At 300 K, Cv = 2.4984 k per atom and V = 12.977 Å³ per atom, so Cv/V = 2.6581 MPa/K.

| Direction | γ, weighted by heat capacity | Thermal pressure's slope (MPa/K) | α (10⁻⁶/K) |
| --- | --- | --- | --- |
| xx | 0.576 | 1.531 | 10.09 |
| yy | 0.723 | 1.922 | 9.13 |
| zz | 0.415 | 1.103 | 3.68 |
| yz | −0.023 | −0.061 | −1.04 |
| xz | −0.031 | −0.082 | 1.44 |
| xy | −0.059 | −0.157 | −2.05 |

The first three add up to a volume coefficient of 22.9×10⁻⁶/K, and the shears are engineering strains. The tensor's principal values are 3.6, 8.5, 10.9×10⁻⁶/K. Zero-point motion alone swells the static cell by 0.71% in volume. The heat capacity at constant pressure adds T·V·α·C·α, which is 0.0105 k per atom at 300 K.

| T (K) | γ = αBV/Cv | α along a (10⁻⁶/K) | along b | along c | α volume | Volume over the static one (%) | Cp (J/(K mol of atoms)) |
| --- | --- | --- | --- | --- | --- | --- | --- |
| 30 | −0.589 | −1.80 | 0.60 | −0.75 | −1.94 | 0.705 | 1.612 |
| 40 | −0.191 | −1.00 | 0.91 | −1.01 | −1.09 | 0.704 | 2.798 |
| 50 | 0.023 | −0.01 | 1.35 | −1.16 | 0.19 | 0.703 | 4.076 |
| 75 | 0.270 | 2.36 | 2.71 | −1.10 | 3.98 | 0.708 | 7.213 |
| 100 | 0.376 | 4.25 | 4.05 | −0.61 | 7.70 | 0.723 | 10.002 |
| 125 | 0.435 | 5.71 | 5.22 | 0.07 | 11.02 | 0.747 | 12.394 |
| 150 | 0.470 | 6.86 | 6.18 | 0.79 | 13.85 | 0.778 | 14.406 |
| 200 | 0.509 | 8.45 | 7.60 | 2.06 | 18.13 | 0.858 | 17.439 |
| 250 | 0.528 | 9.45 | 8.51 | 3.00 | 20.99 | 0.957 | 19.477 |
| 300 | 0.539 | 10.09 | 9.12 | 3.66 | 22.91 | 1.067 | 20.860 |
| 350 | 0.545 | 10.53 | 9.53 | 4.13 | 24.23 | 1.185 | 21.823 |
| 400 | 0.550 | 10.83 | 9.82 | 4.47 | 25.17 | 1.309 | 22.515 |
| 450 | 0.553 | 11.05 | 10.03 | 4.72 | 25.86 | 1.436 | 23.026 |
| 500 | 0.555 | 11.22 | 10.19 | 4.91 | 26.37 | 1.567 | 23.414 |
| 600 | 0.557 | 11.44 | 10.40 | 5.17 | 27.06 | 1.834 | 23.958 |
| 700 | 0.559 | 11.57 | 10.54 | 5.33 | 27.50 | 2.107 | 24.317 |
| 800 | 0.560 | 11.67 | 10.63 | 5.44 | 27.79 | 2.384 | 24.572 |
| 900 | 0.561 | 11.73 | 10.69 | 5.52 | 27.99 | 2.663 | 24.763 |
| 1000 | 0.562 | 11.77 | 10.73 | 5.58 | 28.14 | 2.943 | 24.914 |

Under 30 K the mesh is too coarse for the few modes that count.

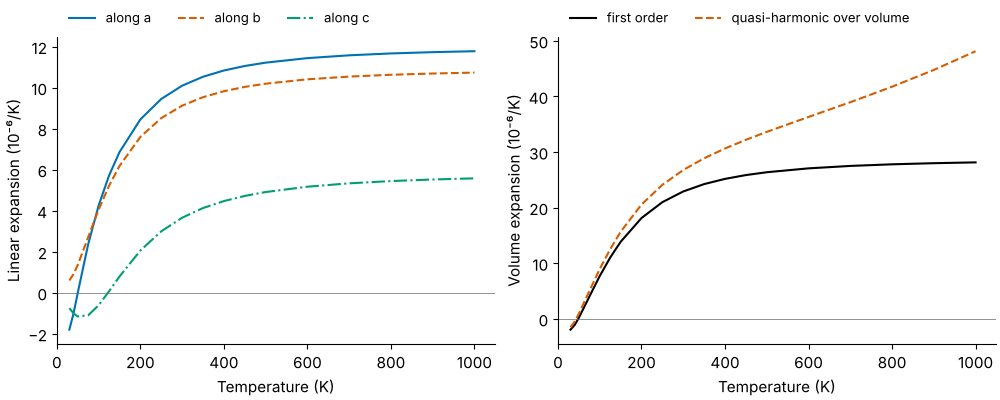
The coefficients of thermal expansion of S326, along the conventional cell's axes to first order (left) and of its volume (right). The quasi-harmonic curve ends where its least free energy leaves the volumes in the fit, or at 1,000 K.

#### The quasi-harmonic approximation over volume

At each of these volumes the cell's shape and the atoms were relaxed in the static potential, and the phonons were calculated again. Energies are in meV per atom, the static one being measured from the static minimum.

| Change (%) | Volume (Å³/atom) | Static energy | Static pressure (GPa) | Lowest mode (THz) | Mean (THz) | Phonons' free energy at 0 K | 300 K | 600 K | 900 K | In the fit |
| --- | --- | --- | --- | --- | --- | --- | --- | --- | --- | --- |
| −3.5 | 12.523 | 3.27 | 2.370 | 0.07i | 8.814 | 54.68 | 19.28 | −81.05 | −219.38 | no |
| −2.0 | 12.717 | 1.04 | 1.308 | 0.35 | 8.729 | 54.15 | 18.73 | −81.92 | −220.63 | yes |
| −1.0 | 12.847 | 0.26 | 0.639 | 0.36 | 8.672 | 53.80 | 18.24 | −82.75 | −221.82 | yes |
| 0.0 | 12.977 | 0.00 | 0.000 | 0.36 | 8.614 | 53.44 | 17.71 | −83.64 | −223.13 | yes |
| 1.0 | 13.107 | 0.25 | −0.611 | 0.36 | 8.556 | 53.08 | 17.17 | −84.59 | −224.50 | yes |
| 2.0 | 13.236 | 0.98 | −1.194 | 0.36 | 8.498 | 52.72 | 16.59 | −85.59 | −225.96 | yes |
| 3.5 | 13.431 | 2.94 | −2.017 | 0.36 | 8.411 | 52.18 | 15.69 | −87.16 | −228.25 | yes |
| 5.0 | 13.626 | 5.86 | −2.780 | 0.36 | 8.325 | 51.64 | 14.75 | −88.83 | −230.68 | yes |
| 7.0 | 13.885 | 8.16 | −2.458 | 0.35 | 8.341 | 51.74 | 14.64 | −89.17 | −231.22 | no |
| 9.5 | 14.210 | 14.15 | −3.454 | 0.35 | 8.215 | 50.96 | 13.23 | −91.68 | −234.90 | no |

Modes that are imaginary or under 0.1 THz are left out of the sums, and take their entropy with them. So the fit uses the longest run of volumes round the static one in which a real lowest mode keeps a third of its frequency, the share that is left out changes by under 0.05%, the cell relaxed, and the results lie on smooth curves.

The static energy is fitted by a third-order Birch–Murnaghan curve, which gives the calculated pressures within 0.01 GPa, and the phonons' free energy by a parabola, which misses it at 300 K by at most 0.007 meV per atom. Their sum F is least at the equilibrium volume. There B = V·∂²F/∂V², α = (∂s/∂V)/B with s the entropy, and Cp = Cv + T·V·B·α².

| T (K) | Volume (Å³/atom) | B (GPa) | α volume (10⁻⁶/K) | The same to first order | Cp (J/(K mol of atoms)) |
| --- | --- | --- | --- | --- | --- |
| 0 | 13.0703 | 60.8 | 0.0 | 0.0 | 0.000 |
| 50 | 13.0699 | 60.6 | 0.9 | 0.2 | 4.101 |
| 75 | 13.0708 | 60.3 | 5.0 | 4.0 | 7.253 |
| 100 | 13.0730 | 60.0 | 9.0 | 7.7 | 10.052 |
| 125 | 13.0765 | 59.7 | 12.5 | 11.0 | 12.451 |
| 150 | 13.0812 | 59.4 | 15.6 | 13.8 | 14.466 |
| 200 | 13.0930 | 58.6 | 20.6 | 18.1 | 17.501 |
| 250 | 13.1078 | 57.9 | 24.1 | 21.0 | 19.538 |
| 300 | 13.1246 | 57.0 | 26.8 | 22.9 | 20.922 |
| 350 | 13.1428 | 56.2 | 28.9 | 24.2 | 21.888 |
| 400 | 13.1623 | 55.4 | 30.6 | 25.2 | 22.585 |
| 450 | 13.1832 | 54.5 | 32.2 | 25.9 | 23.104 |
| 500 | 13.2048 | 53.6 | 33.6 | 26.4 | 23.503 |
| 600 | 13.2511 | 51.8 | 36.3 | 27.1 | 24.079 |
| 700 | 13.3011 | 49.9 | 39.0 | 27.5 | 24.485 |
| 800 | 13.3549 | 48.0 | 41.7 | 27.8 | 24.802 |
| 900 | 13.4126 | 46.0 | 44.8 | 28.0 | 25.076 |
| 1000 | 13.4750 | 44.0 | 48.1 | 28.1 | 25.335 |

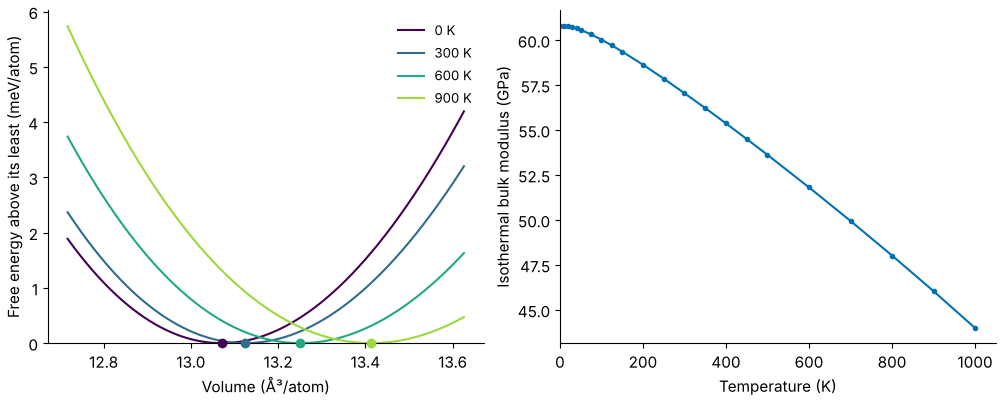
The fitted quasi-harmonic free energy of S326 against volume, each curve measured from its own lowest value, with a dot on each minimum that lies inside the range (left). The bulk modulus is the curvature at the minimum (right).

#### Error bars

The first-order calculation was repeated with a supercell of 1400 atoms, a mesh of 8×8×2 and strains of ±1.0%. Its lowest mode is 0.47 THz. At 300 K the two runs give the following.

| Run | α along a (10⁻⁶/K) | along b | along c | α volume | γ = αBV/Cv | Static B (GPa) | Cp (J/(K mol of atoms)) | Entropy (J/(K mol of atoms)) |
| --- | --- | --- | --- | --- | --- | --- | --- | --- |
| Main | 10.09 | 9.12 | 3.66 | 22.91 | 0.54 | 62.52 | 20.86 | 24.07 |
| Repeated | 10.05 | 9.11 | 3.69 | 22.90 | 0.54 | 62.48 | 20.86 | 24.07 |

The fit over volume was repeated without an outer volume.

| Fit | B (GPa) | α volume (10⁻⁶/K) |
| --- | --- | --- |
| All volumes | 57.05 | 26.77 |
| Without the smallest | 57.31 | 26.82 |
| Without the largest | 56.85 | 26.97 |

| Value | Source | Arithmetic | Change |
| --- | --- | --- | --- |
| Volume expansion, first order (10⁻⁶/K) | supercell, mesh and strain | 22.90 − 22.91 | −0.01 |
| Volume expansion, first order (10⁻⁶/K) | the two theories | 26.77 − 22.91 | 3.86 |
| Volume expansion, quasi-harmonic over volume (10⁻⁶/K) | the two theories | 22.91 − 26.77 | −3.86 |
| Volume expansion, quasi-harmonic over volume (10⁻⁶/K) | the fit's range | 26.97 − 26.77 | 0.20 |
| Grüneisen parameter, αBV/Cv | supercell, mesh and strain | 0.54 − 0.54 | 0.00 |
| Grüneisen parameter, αBV/Cv | the two theories | 3.86 × 0.0235, which is BV/Cv in 10⁶ K | 0.09 |
| Cp (J/(K mol of atoms)) | supercell, mesh and strain | 20.86 − 20.86 | 0.00 |
| Cp (J/(K mol of atoms)) | the expansion's bar | 2 × 3.86/22.91 × 0.09, which is Cp − Cv | 0.03 |
| Vibrational entropy (J/(K mol of atoms)) | supercell, mesh and strain | 24.07 − 24.07 | 0.00 |
| Static bulk modulus (GPa) | supercell, mesh and strain | 62.48 − 62.52 | −0.04 |
| Bulk modulus, quasi-harmonic over volume (GPa) | the fit's range | 57.31 − 57.05 | 0.26 |

A value's bar is the root of the sum of the squares of its changes, and at least one in the last place that is printed.

### The polymorph's values

| At 300 K | Value | Error bar | The bar covers |
| --- | --- | --- | --- |
| Volume expansion, first order (10⁻⁶/K) | 22.9 | ±3.9 | supercell, mesh and strain; the two theories |
| Volume expansion, quasi-harmonic over volume (10⁻⁶/K) | 26.8 | ±3.9 | the two theories; the fit's range |
| Grüneisen parameter, αBV/Cv | 0.54 | ±0.09 | supercell, mesh and strain; the two theories |
| Cp (J/(K mol of atoms)) | 20.86 | ±0.03 | supercell, mesh and strain; the expansion's bar |
| Vibrational entropy (J/(K mol of atoms)) | 24.07 | ±0.01 | supercell, mesh and strain |
| Static bulk modulus (GPa) | 62.5 | ±0.1 | supercell, mesh and strain |
| Bulk modulus, quasi-harmonic over volume (GPa) | 57.0 | ±0.3 | the fit's range |
| Cp (J/(g K)) | 0.520 | ±0.001 | supercell, mesh and strain; the expansion's bar |
| Debye temperature of the hot limit, from the mean square frequency (K) | 613 | not calculated | nothing |

The linear expansion of S326 at 300 K, to first order and in 10⁻⁶/K, is:

| Run | Along a | Along b | Along c | Least principal value | Middle | Greatest |
| --- | --- | --- | --- | --- | --- | --- |
| Main | 10.1 | 9.1 | 3.7 | 3.6 | 8.5 | 10.9 |
| Repeated with other settings | 10.1 | 9.1 | 3.7 | 3.6 | 8.5 | 10.8 |

No bar covers anharmonicity beyond the quasi-harmonic level or the functional's error. For these phonons DFT's structure of S326 was relaxed afresh in the learned potential, which changed it by 0.6% in volume and up to 0.33 Å in an atom's place. The phonons are those of the result, which can differ from the search's structure too. The potential has no spins, so magnetic order, its heat capacity and its coupling to the lattice are left out. No separate long-range electric term is added to the phonons, so the splitting of longitudinal from transverse optical modes is missing at Γ and rough near it. Values above room temperature assume that the phase survives. The electrons' heat capacity is left out.

## Thermal conductivity of the lattice of polymorph S326

The phonons here are calculated in the learned interatomic potential that was used for the structure search.

Phonons carry heat in two ways. Each mode travels as a particle until it is scattered, which gives κ = Σ c·v·v·τ/V from its heat capacity c, group velocity v and lifetime τ. Where branches lie closer together than their widths, heat also passes between them like a wave. That second part, the coherence, comes from the terms of the Green–Kubo formula that join two different branches at one wave vector, each weighted by a Lorentzian of their difference in frequency with the sum of their widths. It is negligible in simple crystals, but its share grows with temperature, and it can dominate in large or soft cells. Both need the modes' widths, and so the cubic part of the energy.

### Polymorph S326

The structure (50 atoms in the primitive cell) is at rest in the potential, and its harmonic constants come from a supercell of 2900 atoms.

#### How anharmonic it is

Six supercells were drawn at each temperature from the harmonic phonons' own distribution of displacements, with zero-point motion and without modes under 0.3 THz. The measure is the rms of the force that the harmonic constants miss, over the rms of the whole force. The test's supercell is smaller than the phonons', and has harmonic constants of its own. Perturbation theory is taken here to be rough where that passes 0.4.

| T (K) | All atoms | O | F | Fe | Pd |
| --- | --- | --- | --- | --- | --- |
| 100 | 0.212 | 0.186 | 0.205 | 0.237 | 0.192 |
| 300 | 0.263 | 0.227 | 0.263 | 0.280 | 0.249 |
| 600 | 0.357 | 0.321 | 0.352 | 0.389 | 0.324 |

#### Third-order force constants

Each atom of the primitive cell was moved by ±0.03 Å along each axis, together with each atom within 4.93 Å of it, in a supercell of 400 atoms. That took 67,752 supercells. From the force F on a third atom, Φ = −[F(+,+) − F(+,−) − F(−,+) + F(−,−)]/(4h²), where h is the step. The constants were kept for the 33,626 ordered sets of three atoms, the first in the primitive cell, that all lie within that range of one another. They should not depend on the order of the three, and averaging over the orders changed them by 0.40%. They should also sum to zero over any one atom, since moving the whole crystal costs nothing. The cut-off breaks that rule slightly, and restoring it changed them by 1.67%.

#### Widths

A mode decays into two others, or merges with one, at a rate given by the golden rule, and its width is that rate over 2π. The sum runs over a mesh of 126 wave vectors, of which 64 are distinct, with tetrahedra for the conservation of energy. Natural isotopes add a width that doesn't depend on temperature. Widths here are full widths in THz, and a lifetime is τ = 1/(2π × width). These are the optical modes at Γ. The rule fails for a mode that is wider than its frequency, and overstates the isotopes' width in a flat branch. No separate long-range electric term is added to the phonons, so the splitting of longitudinal from transverse optical modes is missing at Γ and rough near it.

| Mode | THz | Width at 100 K | 300 K | 600 K | From isotopes | Lifetime at 300 K (ps) |
| --- | --- | --- | --- | --- | --- | --- |
| 4 | 0.74 | 0.0021 | 0.0078 | 0.0161 | 0.0000 | 20.4 |
| 5 | 0.85 | 0.0024 | 0.0099 | 0.0209 | 0.0000 | 16.1 |
| 6 | 0.95 | 0.0047 | 0.0182 | 0.0377 | 0.0000 | 8.74 |
| 7 | 1.10 | 0.0185 | 0.0609 | 0.1235 | 0.0013 | 2.56 |
| 8 | 1.11 | 0.0086 | 0.0303 | 0.0622 | 0.0007 | 5.14 |
| 9 | 1.24 | 0.0221 | 0.0736 | 0.1496 | 0.0009 | 2.14 |
| 10 | 1.33 | 0.0061 | 0.0240 | 0.0501 | 0.0000 | 6.63 |
| 11 | 1.45 | 0.0064 | 0.0271 | 0.0571 | 0.0000 | 5.87 |
| 12 | 1.82 | 0.0121 | 0.0455 | 0.0942 | 0.0001 | 3.49 |
| 13 | 1.93 | 0.0105 | 0.0426 | 0.0896 | 0.0000 | 3.73 |
| 14 | 1.97 | 0.0193 | 0.0678 | 0.1396 | 0.0001 | 2.34 |
| 15 | 2.08 | 0.0124 | 0.0517 | 0.1085 | 0.0001 | 3.08 |
| 16 | 2.29 | 0.0130 | 0.0515 | 0.1078 | 0.0001 | 3.08 |
| 17 | 2.31 | 0.0191 | 0.0821 | 0.1734 | 0.0000 | 1.94 |
| 18 | 2.38 | 0.0113 | 0.0478 | 0.1007 | 0.0001 | 3.32 |
| 19 | 2.58 | 0.0208 | 0.0864 | 0.1805 | 0.0002 | 1.84 |
| 20 | 2.78 | 0.0269 | 0.0990 | 0.2034 | 0.0005 | 1.60 |
| 21 | 2.84 | 0.0230 | 0.0842 | 0.1727 | 0.0005 | 1.88 |
| 22 | 2.92 | 0.0258 | 0.1045 | 0.2184 | 0.0002 | 1.52 |
| 23 | 2.99 | 0.0222 | 0.0894 | 0.1865 | 0.0004 | 1.77 |
| 24 | 3.07 | 0.0230 | 0.1035 | 0.2199 | 0.0002 | 1.53 |
| 25 | 3.18 | 0.0186 | 0.0809 | 0.1712 | 0.0005 | 1.95 |
| 26 | 3.26 | 0.0168 | 0.0744 | 0.1576 | 0.0006 | 2.12 |
| 27 | 3.36 | 0.0197 | 0.0856 | 0.1814 | 0.0005 | 1.85 |
| 28 | 3.44 | 0.0171 | 0.0642 | 0.1330 | 0.0019 | 2.41 |
| 29 | 3.56 | 0.0307 | 0.1344 | 0.2846 | 0.0005 | 1.18 |
| 30 | 3.65 | 0.0216 | 0.0945 | 0.2007 | 0.0008 | 1.67 |
| 31 | 3.71 | 0.0266 | 0.1027 | 0.2143 | 0.0010 | 1.53 |
| 32 | 3.79 | 0.0175 | 0.0723 | 0.1530 | 0.0013 | 2.16 |
| 33 | 3.86 | 0.0183 | 0.0756 | 0.1597 | 0.0020 | 2.05 |
| 34 | 3.90 | 0.0173 | 0.0775 | 0.1666 | 0.0013 | 2.02 |
| 35 | 3.97 | 0.0197 | 0.0823 | 0.1743 | 0.0010 | 1.91 |
| 36 | 4.09 | 0.0213 | 0.0992 | 0.2127 | 0.0005 | 1.60 |
| 37 | 4.33 | 0.0455 | 0.1769 | 0.3703 | 0.0004 | 0.897 |
| 38 | 4.44 | 0.0286 | 0.1150 | 0.2431 | 0.0003 | 1.38 |
| 39 | 4.58 | 0.0364 | 0.1418 | 0.2966 | 0.0007 | 1.12 |
| 40 | 4.63 | 0.0361 | 0.1315 | 0.2732 | 0.0021 | 1.19 |
| 41 | 4.72 | 0.0414 | 0.1676 | 0.3534 | 0.0004 | 0.947 |
| 42 | 4.73 | 0.0299 | 0.1169 | 0.2453 | 0.0019 | 1.34 |
| 43 | 4.80 | 0.0371 | 0.1460 | 0.3063 | 0.0018 | 1.08 |
| 44 | 4.90 | 0.0430 | 0.1676 | 0.3507 | 0.0002 | 0.948 |
| 45 | 4.92 | 0.0401 | 0.1579 | 0.3315 | 0.0002 | 1.01 |
| 46 | 5.11 | 0.0398 | 0.1603 | 0.3387 | 0.0003 | 0.991 |
| 47 | 5.15 | 0.0288 | 0.1130 | 0.2381 | 0.0005 | 1.40 |
| 48 | 5.23 | 0.0345 | 0.1408 | 0.2994 | 0.0001 | 1.13 |
| 49 | 5.27 | 0.0351 | 0.1365 | 0.2865 | 0.0005 | 1.16 |
| 50 | 5.35 | 0.0375 | 0.1638 | 0.3504 | 0.0001 | 0.971 |
| 51 | 5.56 | 0.0343 | 0.1403 | 0.2983 | 0.0002 | 1.13 |
| 52 | 5.73 | 0.0457 | 0.1846 | 0.3892 | 0.0003 | 0.861 |
| 53 | 5.78 | 0.0471 | 0.1713 | 0.3584 | 0.0011 | 0.923 |
| 54 | 5.82 | 0.0442 | 0.1861 | 0.3976 | 0.0002 | 0.854 |
| 55 | 5.89 | 0.0496 | 0.1725 | 0.3577 | 0.0013 | 0.915 |
| 56 | 5.99 | 0.0412 | 0.1568 | 0.3302 | 0.0008 | 1.01 |
| 57 | 6.02 | 0.0377 | 0.1559 | 0.3327 | 0.0002 | 1.02 |
| 58 | 6.09 | 0.0417 | 0.1706 | 0.3609 | 0.0001 | 0.932 |
| 59 | 6.12 | 0.0449 | 0.1823 | 0.3885 | 0.0003 | 0.872 |
| 60 | 6.21 | 0.0490 | 0.1822 | 0.3812 | 0.0010 | 0.869 |
| 61 | 6.35 | 0.0478 | 0.1850 | 0.3926 | 0.0010 | 0.855 |
| 62 | 6.40 | 0.0584 | 0.1894 | 0.3921 | 0.0035 | 0.825 |
| 63 | 6.45 | 0.0514 | 0.1989 | 0.4223 | 0.0009 | 0.797 |
| 64 | 6.58 | 0.0547 | 0.1852 | 0.3827 | 0.0028 | 0.847 |
| 65 | 6.63 | 0.0501 | 0.1704 | 0.3521 | 0.0014 | 0.927 |
| 66 | 6.83 | 0.0607 | 0.1941 | 0.3998 | 0.0065 | 0.793 |
| 67 | 6.90 | 0.0557 | 0.1968 | 0.4119 | 0.0016 | 0.802 |
| 68 | 6.90 | 0.0577 | 0.2073 | 0.4313 | 0.0010 | 0.764 |
| 69 | 6.96 | 0.0455 | 0.1770 | 0.3748 | 0.0005 | 0.897 |
| 70 | 7.07 | 0.0661 | 0.2189 | 0.4515 | 0.0006 | 0.725 |
| 71 | 7.17 | 0.0495 | 0.2100 | 0.4527 | 0.0002 | 0.757 |
| 72 | 7.24 | 0.0525 | 0.2050 | 0.4348 | 0.0002 | 0.776 |
| 73 | 7.31 | 0.0526 | 0.2112 | 0.4502 | 0.0001 | 0.753 |
| 74 | 7.41 | 0.1059 | 0.3201 | 0.6483 | 0.0001 | 0.497 |
| 75 | 7.66 | 0.0729 | 0.2434 | 0.5028 | 0.0003 | 0.653 |
| 76 | 7.73 | 0.0533 | 0.2049 | 0.4362 | 0.0002 | 0.776 |
| 77 | 7.84 | 0.0574 | 0.1979 | 0.4112 | 0.0003 | 0.803 |
| 78 | 7.86 | 0.0663 | 0.2376 | 0.4976 | 0.0014 | 0.666 |
| 79 | 7.91 | 0.0789 | 0.2671 | 0.5530 | 0.0007 | 0.594 |
| 80 | 8.17 | 0.0581 | 0.1728 | 0.3505 | 0.0051 | 0.894 |
| 81 | 8.23 | 0.0631 | 0.1827 | 0.3694 | 0.0069 | 0.839 |
| 82 | 8.44 | 0.0872 | 0.2723 | 0.5581 | 0.0001 | 0.584 |
| 83 | 8.56 | 0.0817 | 0.2692 | 0.5545 | 0.0013 | 0.588 |
| 84 | 8.61 | 0.0820 | 0.2667 | 0.5503 | 0.0001 | 0.597 |
| 85 | 8.96 | 0.1363 | 0.4292 | 0.8773 | 0.0003 | 0.371 |
| 86 | 9.22 | 0.0940 | 0.2732 | 0.5529 | 0.0002 | 0.582 |
| 87 | 9.25 | 0.0907 | 0.2756 | 0.5619 | 0.0008 | 0.576 |
| 88 | 9.41 | 0.0848 | 0.2497 | 0.5067 | 0.0002 | 0.637 |
| 89 | 9.49 | 0.0707 | 0.2114 | 0.4303 | 0.0003 | 0.752 |
| 90 | 9.61 | 0.1013 | 0.3179 | 0.6539 | 0.0003 | 0.500 |
| 91 | 9.63 | 0.0648 | 0.2083 | 0.4297 | 0.0002 | 0.763 |
| 92 | 9.71 | 0.1087 | 0.3134 | 0.6389 | 0.0000 | 0.508 |
| 93 | 9.97 | 0.0913 | 0.2813 | 0.5763 | 0.0003 | 0.565 |
| 94 | 10.01 | 0.0925 | 0.2729 | 0.5571 | 0.0004 | 0.582 |
| 95 | 10.15 | 0.1659 | 0.4581 | 0.9217 | 0.0013 | 0.346 |
| 96 | 10.21 | 0.0898 | 0.2683 | 0.5475 | 0.0004 | 0.592 |
| 97 | 10.29 | 0.1185 | 0.3479 | 0.7089 | 0.0010 | 0.456 |
| 98 | 10.50 | 0.0783 | 0.2347 | 0.4793 | 0.0006 | 0.677 |
| 99 | 10.52 | 0.1004 | 0.2964 | 0.6033 | 0.0005 | 0.536 |
| 100 | 10.61 | 0.1400 | 0.3828 | 0.7676 | 0.0007 | 0.415 |
| 101 | 10.68 | 0.0885 | 0.2513 | 0.5084 | 0.0011 | 0.631 |
| 102 | 11.02 | 0.1189 | 0.3355 | 0.6795 | 0.0014 | 0.472 |
| 103 | 11.07 | 0.1377 | 0.3711 | 0.7452 | 0.0009 | 0.428 |
| 104 | 11.15 | 0.1357 | 0.3745 | 0.7532 | 0.0007 | 0.424 |
| 105 | 11.30 | 0.1320 | 0.3591 | 0.7214 | 0.0019 | 0.441 |
| 106 | 11.44 | 0.1450 | 0.4161 | 0.8422 | 0.0009 | 0.382 |
| 107 | 11.48 | 0.1154 | 0.3438 | 0.7032 | 0.0008 | 0.462 |
| 108 | 11.56 | 0.1468 | 0.4674 | 0.9708 | 0.0012 | 0.340 |
| 109 | 11.70 | 0.1283 | 0.3366 | 0.6725 | 0.0013 | 0.471 |
| 110 | 11.83 | 0.1440 | 0.4161 | 0.8466 | 0.0007 | 0.382 |
| 111 | 11.86 | 0.1419 | 0.4061 | 0.8277 | 0.0009 | 0.391 |
| 112 | 12.03 | 0.1440 | 0.3502 | 0.6888 | 0.0008 | 0.454 |
| 113 | 12.38 | 0.1928 | 0.4705 | 0.9265 | 0.0004 | 0.338 |
| 114 | 12.44 | 0.1749 | 0.4279 | 0.8420 | 0.0014 | 0.371 |
| 115 | 12.60 | 0.1637 | 0.4232 | 0.8435 | 0.0007 | 0.375 |
| 116 | 12.84 | 0.1756 | 0.4465 | 0.8876 | 0.0001 | 0.356 |
| 117 | 12.99 | 0.1715 | 0.4371 | 0.8693 | 0.0007 | 0.364 |
| 118 | 13.17 | 0.0542 | 0.1510 | 0.3059 | 0.0176 | 0.944 |
| 119 | 13.30 | 0.0903 | 0.2449 | 0.4920 | 0.0055 | 0.635 |
| 120 | 13.42 | 0.1559 | 0.4201 | 0.8384 | 0.0042 | 0.375 |
| 121 | 13.56 | 0.1665 | 0.3873 | 0.7553 | 0.0012 | 0.410 |
| 122 | 13.62 | 0.1749 | 0.4528 | 0.8979 | 0.0015 | 0.350 |
| 123 | 13.87 | 0.1231 | 0.3256 | 0.6511 | 0.0006 | 0.488 |
| 124 | 13.97 | 0.1222 | 0.3098 | 0.6177 | 0.0108 | 0.497 |
| 125 | 14.20 | 0.1135 | 0.2810 | 0.5548 | 0.0002 | 0.566 |
| 126 | 14.30 | 0.2161 | 0.4801 | 0.9286 | 0.0002 | 0.331 |
| 127 | 14.53 | 0.1389 | 0.3192 | 0.6216 | 0.0018 | 0.496 |
| 128 | 14.70 | 0.2149 | 0.5152 | 1.0064 | 0.0029 | 0.307 |
| 129 | 14.80 | 0.2043 | 0.4505 | 0.8681 | 0.0003 | 0.353 |
| 130 | 14.91 | 0.2104 | 0.4524 | 0.8681 | 0.0006 | 0.351 |
| 131 | 15.07 | 0.1246 | 0.2832 | 0.5488 | 0.0035 | 0.555 |
| 132 | 15.15 | 0.1769 | 0.3943 | 0.7617 | 0.0022 | 0.401 |
| 133 | 15.21 | 0.1924 | 0.4441 | 0.8633 | 0.0009 | 0.358 |
| 134 | 15.44 | 0.1950 | 0.4253 | 0.8178 | 0.0008 | 0.374 |
| 135 | 15.53 | 0.2157 | 0.4567 | 0.8726 | 0.0024 | 0.347 |
| 136 | 15.59 | 0.1917 | 0.4071 | 0.7782 | 0.0008 | 0.390 |
| 137 | 15.65 | 0.1805 | 0.3804 | 0.7244 | 0.0029 | 0.415 |
| 138 | 15.76 | 0.1814 | 0.3713 | 0.7046 | 0.0003 | 0.428 |
| 139 | 15.83 | 0.2327 | 0.4835 | 0.9195 | 0.0001 | 0.329 |
| 140 | 16.17 | 0.1892 | 0.4171 | 0.8001 | 0.0129 | 0.370 |
| 141 | 16.81 | 0.2572 | 0.5092 | 0.9561 | 0.0007 | 0.312 |
| 142 | 16.88 | 0.2628 | 0.5097 | 0.9516 | 0.0030 | 0.310 |
| 143 | 17.70 | 0.3527 | 0.6389 | 1.1754 | 0.0003 | 0.249 |
| 144 | 17.85 | 0.3255 | 0.5963 | 1.0976 | 0.0026 | 0.266 |
| 145 | 17.91 | 0.3849 | 0.7074 | 1.3048 | 0.0005 | 0.225 |
| 146 | 18.21 | 0.3151 | 0.5650 | 1.0351 | 0.0248 | 0.270 |
| 147 | 18.28 | 0.3358 | 0.6094 | 1.1191 | 0.0086 | 0.258 |
| 148 | 19.00 | 0.4340 | 0.7339 | 1.3251 | 0.0001 | 0.217 |
| 149 | 20.34 | 0.2471 | 0.4087 | 0.7310 | 0.2930 | 0.227 |
| 150 | 20.40 | 0.3185 | 0.5312 | 0.9516 | 0.0000 | 0.300 |

Over the whole mesh at 300 K, with the branches numbered by frequency and the means weighted by heat capacity:

| Branch | Mean THz | Heat capacity (kJ/(m³ K)) | Mean speed (km/s) | Mean width (THz) | Particle conductivity (mW/(m K)) |
| --- | --- | --- | --- | --- | --- |
| 1 | 1.07 | 21.1 | 0.526 | 0.0529 | 120.7 |
| 2 | 1.11 | 21.1 | 0.483 | 0.0551 | 117.3 |
| 3 | 1.44 | 21.0 | 0.758 | 0.0426 | 37.9 |
| 4 | 1.60 | 21.2 | 0.938 | 0.0411 | 46.5 |
| 5 | 1.76 | 21.1 | 1.094 | 0.0474 | 56.2 |
| 6 | 1.88 | 21.1 | 1.134 | 0.0531 | 40.1 |
| 7 | 2.02 | 21.1 | 1.104 | 0.0612 | 41.8 |
| 8 | 2.11 | 21.1 | 1.081 | 0.0718 | 38.9 |
| 9 | 2.21 | 21.1 | 1.186 | 0.0793 | 48.4 |
| 10 | 2.31 | 21.0 | 1.220 | 0.0793 | 40.1 |
| 11 | 2.41 | 21.0 | 1.016 | 0.0687 | 29.4 |
| 12 | 2.51 | 21.0 | 1.016 | 0.0720 | 25.3 |
| 13 | 2.61 | 21.0 | 0.796 | 0.0732 | 13.2 |
| 14 | 2.71 | 20.9 | 0.825 | 0.0773 | 12.7 |
| 15 | 2.80 | 20.9 | 0.823 | 0.0741 | 14.0 |
| 16 | 2.88 | 20.9 | 0.715 | 0.0716 | 11.6 |
| 17 | 2.97 | 20.9 | 0.817 | 0.0722 | 13.5 |
| 18 | 3.06 | 20.9 | 0.855 | 0.0736 | 14.3 |
| 19 | 3.15 | 20.8 | 0.759 | 0.0763 | 10.5 |
| 20 | 3.22 | 20.8 | 0.754 | 0.0810 | 10.5 |
| 21 | 3.30 | 20.8 | 0.747 | 0.0793 | 10.5 |
| 22 | 3.38 | 20.8 | 0.737 | 0.0789 | 10.6 |
| 23 | 3.45 | 20.7 | 0.785 | 0.0790 | 11.4 |
| 24 | 3.53 | 20.7 | 0.849 | 0.0825 | 12.4 |
| 25 | 3.60 | 20.7 | 0.712 | 0.0825 | 9.2 |
| 26 | 3.66 | 20.7 | 0.689 | 0.0845 | 8.0 |
| 27 | 3.72 | 20.7 | 0.731 | 0.0817 | 9.3 |
| 28 | 3.81 | 20.6 | 0.640 | 0.0892 | 6.9 |
| 29 | 3.87 | 20.6 | 0.664 | 0.0922 | 7.4 |
| 30 | 3.94 | 20.6 | 0.583 | 0.0938 | 5.9 |
| 31 | 4.01 | 20.6 | 0.664 | 0.0978 | 6.9 |
| 32 | 4.09 | 20.5 | 0.646 | 0.1030 | 6.4 |
| 33 | 4.15 | 20.5 | 0.582 | 0.1024 | 5.0 |
| 34 | 4.22 | 20.5 | 0.623 | 0.1017 | 5.3 |
| 35 | 4.28 | 20.5 | 0.667 | 0.1033 | 6.3 |
| 36 | 4.35 | 20.4 | 0.472 | 0.1044 | 3.4 |
| 37 | 4.46 | 20.4 | 0.392 | 0.1150 | 1.8 |
| 38 | 4.55 | 20.4 | 0.399 | 0.1174 | 1.8 |
| 39 | 4.64 | 20.3 | 0.353 | 0.1234 | 1.4 |
| 40 | 4.70 | 20.3 | 0.367 | 0.1261 | 1.5 |
| 41 | 4.78 | 20.3 | 0.300 | 0.1361 | 0.9 |
| 42 | 4.84 | 20.2 | 0.362 | 0.1263 | 1.4 |
| 43 | 4.92 | 20.2 | 0.391 | 0.1343 | 1.7 |
| 44 | 4.99 | 20.2 | 0.366 | 0.1317 | 1.4 |
| 45 | 5.06 | 20.2 | 0.353 | 0.1293 | 1.4 |
| 46 | 5.14 | 20.1 | 0.373 | 0.1300 | 1.7 |
| 47 | 5.20 | 20.1 | 0.366 | 0.1322 | 1.3 |
| 48 | 5.28 | 20.1 | 0.382 | 0.1342 | 1.4 |
| 49 | 5.36 | 20.0 | 0.254 | 0.1391 | 0.7 |
| 50 | 5.43 | 20.0 | 0.396 | 0.1488 | 1.5 |
| 51 | 5.55 | 19.9 | 0.269 | 0.1494 | 0.7 |
| 52 | 5.61 | 19.9 | 0.409 | 0.1545 | 1.7 |
| 53 | 5.68 | 19.9 | 0.352 | 0.1553 | 1.0 |
| 54 | 5.75 | 19.8 | 0.381 | 0.1571 | 1.3 |
| 55 | 5.82 | 19.8 | 0.302 | 0.1533 | 0.9 |
| 56 | 5.90 | 19.8 | 0.362 | 0.1546 | 1.3 |
| 57 | 5.98 | 19.7 | 0.339 | 0.1562 | 1.0 |
| 58 | 6.07 | 19.7 | 0.458 | 0.1638 | 1.9 |
| 59 | 6.17 | 19.6 | 0.454 | 0.1653 | 1.6 |
| 60 | 6.25 | 19.6 | 0.419 | 0.1704 | 1.4 |
| 61 | 6.33 | 19.5 | 0.457 | 0.1773 | 1.5 |
| 62 | 6.40 | 19.5 | 0.439 | 0.1807 | 1.5 |
| 63 | 6.49 | 19.5 | 0.440 | 0.1816 | 1.4 |
| 64 | 6.55 | 19.4 | 0.340 | 0.1821 | 0.8 |
| 65 | 6.66 | 19.4 | 0.488 | 0.1911 | 1.6 |
| 66 | 6.73 | 19.3 | 0.469 | 0.1941 | 1.4 |
| 67 | 6.81 | 19.3 | 0.428 | 0.2107 | 1.2 |
| 68 | 6.89 | 19.2 | 0.565 | 0.2134 | 2.2 |
| 69 | 6.99 | 19.2 | 0.556 | 0.2150 | 2.1 |
| 70 | 7.09 | 19.1 | 0.659 | 0.2192 | 2.9 |
| 71 | 7.17 | 19.1 | 0.645 | 0.2254 | 2.4 |
| 72 | 7.31 | 19.0 | 0.604 | 0.2211 | 2.4 |
| 73 | 7.40 | 19.0 | 0.588 | 0.2095 | 2.1 |
| 74 | 7.50 | 18.9 | 0.594 | 0.2265 | 2.4 |
| 75 | 7.59 | 18.8 | 0.663 | 0.2259 | 3.1 |
| 76 | 7.72 | 18.8 | 0.697 | 0.2417 | 2.9 |
| 77 | 7.81 | 18.7 | 0.549 | 0.2320 | 1.8 |
| 78 | 7.91 | 18.6 | 0.455 | 0.2381 | 1.2 |
| 79 | 8.01 | 18.6 | 0.673 | 0.2440 | 2.6 |
| 80 | 8.18 | 18.5 | 0.688 | 0.2508 | 2.4 |
| 81 | 8.29 | 18.4 | 0.594 | 0.2478 | 2.2 |
| 82 | 8.43 | 18.3 | 0.446 | 0.2565 | 1.1 |
| 83 | 8.50 | 18.3 | 0.777 | 0.2594 | 3.3 |
| 84 | 8.67 | 18.2 | 0.676 | 0.2790 | 2.0 |
| 85 | 8.77 | 18.1 | 0.667 | 0.2939 | 2.0 |
| 86 | 8.99 | 18.0 | 0.507 | 0.2763 | 1.2 |
| 87 | 9.10 | 17.9 | 0.454 | 0.2742 | 1.2 |
| 88 | 9.21 | 17.8 | 0.448 | 0.2669 | 1.0 |
| 89 | 9.32 | 17.7 | 0.398 | 0.2445 | 0.8 |
| 90 | 9.42 | 17.7 | 0.448 | 0.2408 | 1.2 |
| 91 | 9.52 | 17.6 | 0.432 | 0.2774 | 1.0 |
| 92 | 9.62 | 17.5 | 0.380 | 0.2893 | 0.9 |
| 93 | 9.71 | 17.5 | 0.304 | 0.2846 | 0.5 |
| 94 | 9.87 | 17.4 | 0.398 | 0.2913 | 0.9 |
| 95 | 9.97 | 17.3 | 0.461 | 0.3489 | 0.9 |
| 96 | 10.05 | 17.2 | 0.479 | 0.3815 | 0.7 |
| 97 | 10.18 | 17.1 | 0.562 | 0.3403 | 1.3 |
| 98 | 10.32 | 17.0 | 0.469 | 0.3358 | 0.9 |
| 99 | 10.47 | 16.9 | 0.543 | 0.3668 | 1.0 |
| 100 | 10.61 | 16.8 | 0.802 | 0.3712 | 2.3 |
| 101 | 10.74 | 16.7 | 0.772 | 0.3523 | 1.9 |
| 102 | 10.87 | 16.6 | 0.940 | 0.3884 | 3.0 |
| 103 | 11.03 | 16.5 | 0.874 | 0.3623 | 2.4 |
| 104 | 11.17 | 16.4 | 0.951 | 0.3893 | 2.5 |
| 105 | 11.29 | 16.3 | 0.847 | 0.3834 | 2.1 |
| 106 | 11.41 | 16.2 | 0.802 | 0.3725 | 2.6 |
| 107 | 11.58 | 16.1 | 0.831 | 0.3870 | 2.0 |
| 108 | 11.72 | 16.0 | 0.714 | 0.3577 | 1.6 |
| 109 | 11.82 | 15.9 | 0.806 | 0.3605 | 2.0 |
| 110 | 12.10 | 15.7 | 0.704 | 0.4353 | 1.3 |
| 111 | 12.25 | 15.6 | 0.560 | 0.3981 | 0.8 |
| 112 | 12.43 | 15.5 | 0.582 | 0.4190 | 1.0 |
| 113 | 12.52 | 15.4 | 0.433 | 0.4164 | 0.6 |
| 114 | 12.69 | 15.3 | 0.616 | 0.4274 | 1.0 |
| 115 | 12.82 | 15.2 | 0.527 | 0.4014 | 0.9 |
| 116 | 13.04 | 15.0 | 0.513 | 0.3951 | 0.8 |
| 117 | 13.18 | 14.9 | 0.437 | 0.3999 | 0.5 |
| 118 | 13.31 | 14.8 | 0.315 | 0.3710 | 0.3 |
| 119 | 13.40 | 14.7 | 0.364 | 0.3322 | 0.5 |
| 120 | 13.54 | 14.6 | 0.456 | 0.3890 | 0.6 |
| 121 | 13.64 | 14.5 | 0.471 | 0.3758 | 0.7 |
| 122 | 13.79 | 14.4 | 0.434 | 0.3636 | 0.6 |
| 123 | 14.00 | 14.2 | 0.295 | 0.3199 | 0.3 |
| 124 | 14.08 | 14.2 | 0.291 | 0.2996 | 0.3 |
| 125 | 14.24 | 14.1 | 0.179 | 0.3169 | 0.1 |
| 126 | 14.36 | 14.0 | 0.300 | 0.3985 | 0.2 |
| 127 | 14.53 | 13.8 | 0.373 | 0.4249 | 0.4 |
| 128 | 14.63 | 13.7 | 0.280 | 0.4371 | 0.2 |
| 129 | 14.72 | 13.7 | 0.334 | 0.4230 | 0.3 |
| 130 | 14.84 | 13.6 | 0.350 | 0.4159 | 0.3 |
| 131 | 14.94 | 13.5 | 0.324 | 0.3885 | 0.2 |
| 132 | 15.04 | 13.4 | 0.346 | 0.4038 | 0.3 |
| 133 | 15.14 | 13.3 | 0.383 | 0.4276 | 0.3 |
| 134 | 15.30 | 13.2 | 0.351 | 0.3847 | 0.3 |
| 135 | 15.39 | 13.1 | 0.293 | 0.3753 | 0.2 |
| 136 | 15.50 | 13.1 | 0.257 | 0.3685 | 0.2 |
| 137 | 15.58 | 13.0 | 0.298 | 0.3946 | 0.2 |
| 138 | 15.90 | 12.7 | 0.675 | 0.4643 | 0.8 |
| 139 | 16.05 | 12.6 | 0.469 | 0.4928 | 0.4 |
| 140 | 16.31 | 12.4 | 0.401 | 0.4886 | 0.3 |
| 141 | 16.90 | 12.0 | 0.426 | 0.6186 | 0.3 |
| 142 | 17.12 | 11.8 | 0.642 | 0.5812 | 0.5 |
| 143 | 17.63 | 11.4 | 0.392 | 0.5955 | 0.2 |
| 144 | 17.85 | 11.2 | 0.496 | 0.6421 | 0.3 |
| 145 | 18.00 | 11.1 | 0.485 | 0.6317 | 0.3 |
| 146 | 18.17 | 11.0 | 0.370 | 0.6382 | 0.2 |
| 147 | 18.30 | 10.9 | 0.478 | 0.7230 | 0.2 |
| 148 | 18.70 | 10.6 | 0.711 | 0.7032 | 0.5 |
| 149 | 20.27 | 9.5 | 0.243 | 0.5329 | 0.1 |
| 150 | 20.30 | 9.4 | 0.275 | 0.5680 | 0.1 |

The heat capacity comes to 2.66 MJ/(m³ K), and the last column to 1.00 W/(m K). The mean mode moves at 0.57 km/s and has a width of 0.23 THz, against a mean spacing between branches of 20.40/150 = 0.14 THz. Weighted by the particle conductivity, the median speed is 1.59 km/s, the median lifetime 3.4 ps and the median mean free path 5.5 nm.

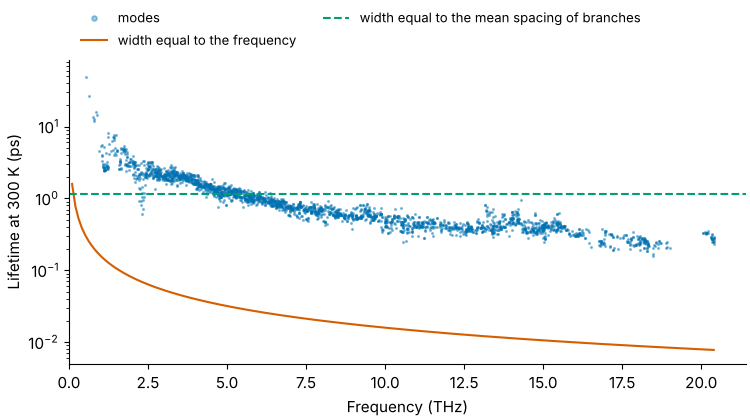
The lifetimes at 300 K of 2,500 modes of S326, picked at random from the mesh's distinct wave vectors. Modes below the dashed line overlap their neighbours, as do some above it where branches crowd. Below the solid line a mode would hardly oscillate, and none of those drawn lies there.

#### The conductivity

Conductivities are in W/(m K). x, y and z are the Cartesian axes in which the conventional cell's unit vectors are a = (1.000, 0.002, 0.004), b = (0.006, 1.000, 0.000), c = (0.011, 0.059, 0.998).

| T (K) | xx | yy | zz | yz | xz | xy | Mean as particles | Mean between branches | Mean in total | Width ÷ frequency, capped at 100%, mean by heat capacity |
| --- | --- | --- | --- | --- | --- | --- | --- | --- | --- | --- |
| 50 | 7.704 | 8.698 | 9.195 | 0.188 | −1.238 | 0.100 | 8.496 | 0.036 | 8.532 | 0.3% |
| 100 | 3.384 | 4.492 | 3.031 | 0.053 | −0.368 | 0.056 | 3.445 | 0.190 | 3.636 | 0.8% |
| 150 | 2.348 | 3.226 | 1.854 | 0.031 | −0.203 | 0.041 | 2.133 | 0.344 | 2.476 | 1.3% |
| 200 | 1.927 | 2.662 | 1.423 | 0.025 | −0.140 | 0.032 | 1.547 | 0.457 | 2.004 | 1.8% |
| 300 | 1.558 | 2.135 | 1.099 | 0.022 | −0.091 | 0.021 | 1.004 | 0.593 | 1.597 | 2.9% |
| 400 | 1.383 | 1.875 | 0.977 | 0.021 | −0.071 | 0.016 | 0.745 | 0.666 | 1.412 | 3.9% |
| 500 | 1.278 | 1.715 | 0.916 | 0.020 | −0.060 | 0.012 | 0.594 | 0.709 | 1.303 | 4.9% |
| 600 | 1.207 | 1.604 | 0.880 | 0.019 | −0.054 | 0.009 | 0.493 | 0.737 | 1.230 | 5.9% |
| 750 | 1.133 | 1.488 | 0.849 | 0.017 | −0.048 | 0.007 | 0.394 | 0.763 | 1.157 | 7.3% |
| 900 | 1.082 | 1.405 | 0.831 | 0.016 | −0.044 | 0.005 | 0.328 | 0.778 | 1.106 | 8.8% |

At 300 K the principal values are 1.08, 1.57 and 2.14, and the terms between branches give 37% of the mean. From 300 to 600 K the mean goes as T to the power −0.38, where particles with a classical heat capacity would give −1. The value at 50 K hangs on few modes, and is the least sure.

With the heat capacity C, the mean conductivity gives the diffusivity κ/C, which sets how fast a change of temperature spreads, and the effusivity √(κC), which sets how much heat a surface takes up.

| T (K) | κ (W/(m K)) | C (MJ/(m³ K)) | Diffusivity (mm²/s) | Effusivity (W √s/(m² K)) |
| --- | --- | --- | --- | --- |
| 100 | 3.64 | 1.28 | 2.84 | 2160 |
| 300 | 1.60 | 2.66 | 0.601 | 2060 |
| 600 | 1.23 | 3.03 | 0.405 | 1930 |

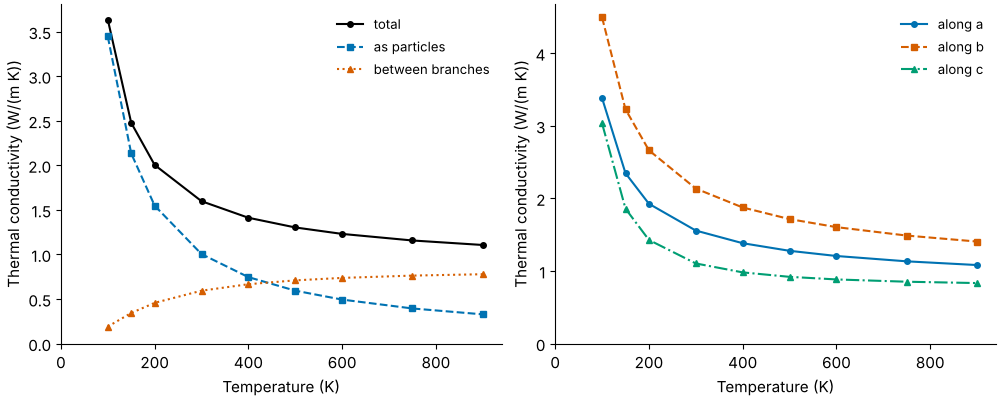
The lattice's thermal conductivity of S326, from the first run (on a mesh, with Lorentzian lines), as the mean over directions with its two parts (left), and in total along the conventional cell's axes (right).

#### Which phonons carry it

| Frequency (THz) | Particle conductivity at 300 K (mW/(m K)) |
| --- | --- |
| 0.00 to 1.02 | 275.0 |
| 1.02 to 2.04 | 287.6 |
| 2.04 to 3.06 | 160.1 |
| 3.06 to 4.08 | 120.8 |
| 4.08 to 5.10 | 37.2 |
| 5.10 to 6.12 | 16.7 |
| 6.12 to 7.14 | 19.5 |
| 7.14 to 8.16 | 21.4 |
| 8.16 to 9.18 | 15.1 |
| 9.18 to 10.20 | 8.3 |
| 10.20 to 11.22 | 13.8 |
| 11.22 to 12.24 | 12.5 |
| 12.24 to 13.26 | 5.4 |
| 13.26 to 14.28 | 3.2 |
| 14.28 to 15.30 | 2.5 |
| 15.30 to 16.32 | 2.0 |
| 16.32 to 17.34 | 0.9 |
| 17.34 to 18.36 | 1.2 |
| 18.36 to 19.38 | 0.5 |
| 19.38 to 20.40 | 0.2 |

| Mean free path up to (nm) | Share of the particle conductivity |
| --- | --- |
| 0.24 | 1.2% |
| 0.48 | 5.3% |
| 0.96 | 13.5% |
| 1.9 | 23.2% |
| 3.9 | 41.8% |
| 7.7 | 57.0% |
| 15 | 72.3% |
| 31 | 78.4% |
| 62 | 82.3% |
| 124 | 84.3% |
| 247 | 84.3% |

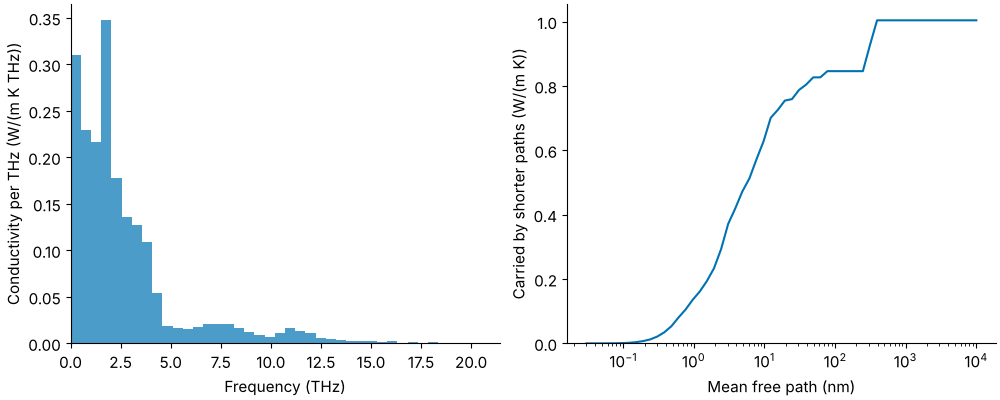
Which phonons of S326 carry the particle part of the conductivity at 300 K, by frequency (left) and accumulated over mean free path (right). Half of it comes from under 1.8 THz, and half from paths shorter than 5.5 nm.

Walls a distance L apart add a rate of about v/L to each mode. This is the mean conductivity with them, taking the terms between branches as unchanged, beside that of an isotopically pure crystal.

| T (K) | Large crystal | L = 10 nm | L = 30 nm | L = 100 nm | L = 1,000 nm | No isotopes |
| --- | --- | --- | --- | --- | --- | --- |
| 100 | 3.64 | 1.19 | 1.77 | 2.36 | 3.13 | 3.68 |
| 300 | 1.60 | 1.16 | 1.31 | 1.42 | 1.55 | 1.60 |
| 600 | 1.23 | 1.07 | 1.13 | 1.17 | 1.22 | 1.23 |

#### Convergence

At 300 K, as means over directions in W/(m K):

| Run | Wave vectors | Range of the constants (Å) | As particles | Between branches | Total |
| --- | --- | --- | --- | --- | --- |
| Main | 126 | 4.93 | 1.004 | 0.593 | 1.597 |
| Coarser mesh | 36 | 4.93 | 0.795 | 0.598 | 1.393 |
| Coarser mesh and shorter range | 36 | 4.04 | 0.774 | 0.602 | 1.377 |

The runs' differences give an error bar on the mean at 300 K. Where the finer mesh gives more, what a mesh misses is taken to go as its spacing.

| Source | Arithmetic | Change (W/(m K)) |
| --- | --- | --- |
| Mesh, carried on to an endless one | (1.597 − 1.393)/(∛(126/36) − 1) | 0.394 |
| Range of the constants | 1.377 − 1.393 | −0.016 |

The root of the sum of their squares is 0.394 W/(m K).

A finite mesh misses the longest sound waves, and relaxation times treat collisions that keep the crystal momentum as if they resisted the flow. Both tend to make the value too low, and leaving out four-phonon scattering and defects makes it too high.

### The polymorph's values

At 300 K the mean is 1.6 ± 0.4 W/(m K). That bar is the mean's alone, and covers the mesh and the range of the third-order constants, but those constants weren't tested against DFT for S326. It doesn't cover the harmonic supercell's size, four-phonon scattering, the shift of frequencies with temperature or defects, which may matter more.

At 300 K S326 conducts 1.56, 2.14 and 1.10 W/(m K) along its conventional axes a, b and c. Half of its particle part comes from mean free paths under 5.5 nm, and grains of 30 nm would bring the mean down to 1.31 W/(m K).

Along the cell's longest repeat S326 conducts 1.10 W/(m K) at 300 K on the main mesh, and 0.509 on the coarser one. The main mesh is fine along that line and coarse across it, which can overstate the sound waves that run that way. So that value and the anisotropy aren't converged. In S326 a coarser mesh changes the value at 300 K by −13%, so it isn't converged to better than that. This is the lattice's part alone. If it is a metal, as in the DFT that relaxed it, the electrons carry heat too and scatter the phonons, and both are left out. For these phonons DFT's structure of S326 was relaxed afresh in the learned potential, which changed it by 0.6% in volume and up to 0.33 Å in an atom's place. The phonons are those of the result, which can differ from the search's structure too. The potential has no spins, so magnetic order, its heat capacity and its coupling to the lattice are left out. No separate long-range electric term is added to the phonons, so the splitting of longitudinal from transverse optical modes is missing at Γ and rough near it. The values are for a perfect crystal, and assume that the phase survives at each temperature.

## Inelastic neutron scattering of polymorph S326

The phonons here are calculated in the learned interatomic potential that was used for the structure search.

A neutron that creates a phonon loses that phonon's energy, so the scattering at each momentum transfer Q maps the spectrum. For one mode of angular frequency ω and eigenvector e, the strength is |Σ b·exp(−Q·U·Q/2)·(Q·e)/√m|²·(n + 1)·ħ/(2ω). Σ runs over the primitive cell's N atoms, b is the natural element's coherent scattering length in pymatgen's table, U the atom's mean square displacement, m its mass and n the mode's occupation. The dynamical matrix is taken at Q with the atoms' positions in its phases, so e already holds the phase factor through which the atoms interfere. S(Q, E) is the sum of the strengths in an energy bin, averaged over the directions of Q, and divided by N and by the bin's width. Modes under 0.1 THz are left out.

### Polymorph S326

The phonons are the learned potential's, from a supercell of 2900 atoms. In each of 40 shells of Q, 0.25 1/Å thick, 100 vectors were drawn at random. The table gives S(Q, E) in thousandths of fm² per meV and atom, averaged over ranges of Q in 1/Å. Empty rows are skipped. Below the optical modes the scattering comes from few of the vectors, and is the least sure. Warming fills the low modes, but its thermal factor also weakens every one-phonon line, so the warm spectrum can lie under the cold one at high energies.

| Energy (meV) | 20 K, Q 0 to 2 | 20 K, Q 2 to 4 | 20 K, Q 4 to 6 | 20 K, Q 6 to 8 | 20 K, Q 8 to 10 | 300 K, Q 2 to 10 |
| --- | --- | --- | --- | --- | --- | --- |
| 0.0 to 2.2 | 0.3 | 2.6 | 9.5 | 14.1 | 39.5 | 113.8 |
| 2.2 to 4.4 | 0.7 | 6.8 | 25.0 | 46.3 | 76.2 | 171.6 |
| 4.4 to 6.6 | 2.2 | 23.0 | 58.4 | 125.1 | 172.2 | 274.0 |
| 6.6 to 8.8 | 2.7 | 31.8 | 75.6 | 150.0 | 201.8 | 294.1 |
| 8.8 to 11.0 | 3.3 | 37.4 | 92.1 | 178.6 | 236.7 | 282.9 |
| 11.0 to 13.2 | 3.0 | 37.5 | 85.2 | 168.6 | 217.6 | 225.8 |
| 13.2 to 15.4 | 2.8 | 35.7 | 84.1 | 159.8 | 216.1 | 193.5 |
| 15.4 to 17.5 | 2.5 | 32.2 | 79.7 | 147.5 | 200.6 | 161.0 |
| 17.5 to 19.7 | 2.5 | 28.6 | 72.5 | 138.0 | 181.9 | 134.4 |
| 19.7 to 21.9 | 2.6 | 29.1 | 67.5 | 128.5 | 173.8 | 118.4 |
| 21.9 to 24.1 | 2.4 | 25.0 | 58.2 | 110.0 | 151.7 | 95.6 |
| 24.1 to 26.3 | 2.0 | 20.3 | 50.4 | 95.9 | 133.1 | 79.3 |
| 26.3 to 28.5 | 2.1 | 19.5 | 48.4 | 87.6 | 129.6 | 72.5 |
| 28.5 to 30.7 | 1.9 | 15.7 | 38.5 | 72.4 | 102.0 | 55.5 |
| 30.7 to 32.9 | 1.9 | 14.0 | 33.6 | 65.7 | 92.0 | 47.1 |
| 32.9 to 35.1 | 1.6 | 11.1 | 27.9 | 54.1 | 75.2 | 37.6 |
| 35.1 to 37.3 | 1.3 | 9.1 | 22.9 | 45.6 | 64.6 | 31.6 |
| 37.3 to 39.5 | 1.9 | 11.6 | 28.4 | 55.2 | 78.6 | 37.2 |
| 39.5 to 41.7 | 2.0 | 11.2 | 29.2 | 54.4 | 81.0 | 37.5 |
| 41.7 to 43.9 | 1.5 | 8.8 | 23.9 | 42.1 | 64.6 | 30.1 |
| 43.9 to 46.1 | 1.1 | 7.6 | 19.7 | 35.6 | 55.1 | 25.6 |
| 46.1 to 48.2 | 1.2 | 7.5 | 20.1 | 35.0 | 55.5 | 25.2 |
| 48.2 to 50.4 | 0.7 | 5.5 | 14.9 | 24.3 | 40.0 | 17.7 |
| 50.4 to 52.6 | 1.0 | 7.3 | 19.6 | 33.4 | 51.0 | 23.1 |
| 52.6 to 54.8 | 0.9 | 5.9 | 15.7 | 25.9 | 42.4 | 18.4 |
| 54.8 to 57.0 | 1.2 | 7.6 | 21.3 | 34.8 | 54.9 | 24.4 |
| 57.0 to 59.2 | 1.0 | 6.6 | 18.0 | 28.8 | 46.9 | 20.5 |
| 59.2 to 61.4 | 1.5 | 7.4 | 20.6 | 33.4 | 52.9 | 22.7 |
| 61.4 to 63.6 | 1.8 | 7.0 | 20.7 | 29.4 | 54.0 | 21.9 |
| 63.6 to 65.8 | 1.3 | 4.8 | 14.6 | 21.4 | 40.1 | 15.7 |
| 65.8 to 68.0 | 0.7 | 3.2 | 9.2 | 15.3 | 24.8 | 10.3 |
| 68.0 to 70.2 | 0.4 | 1.3 | 4.0 | 7.0 | 10.8 | 4.4 |
| 70.2 to 72.4 | 0.5 | 1.7 | 4.5 | 7.3 | 12.6 | 5.0 |
| 72.4 to 74.6 | 1.0 | 3.1 | 8.7 | 14.6 | 24.9 | 9.7 |
| 74.6 to 76.8 | 1.0 | 3.3 | 8.9 | 15.8 | 26.3 | 10.2 |
| 76.8 to 79.0 | 0.4 | 0.7 | 2.3 | 4.4 | 7.3 | 2.6 |
| 81.1 to 83.3 | 0.1 | 0.3 | 0.8 | 1.5 | 2.7 | 1.1 |
| 83.3 to 85.5 | 0.6 | 2.3 | 6.3 | 11.3 | 18.0 | 7.5 |

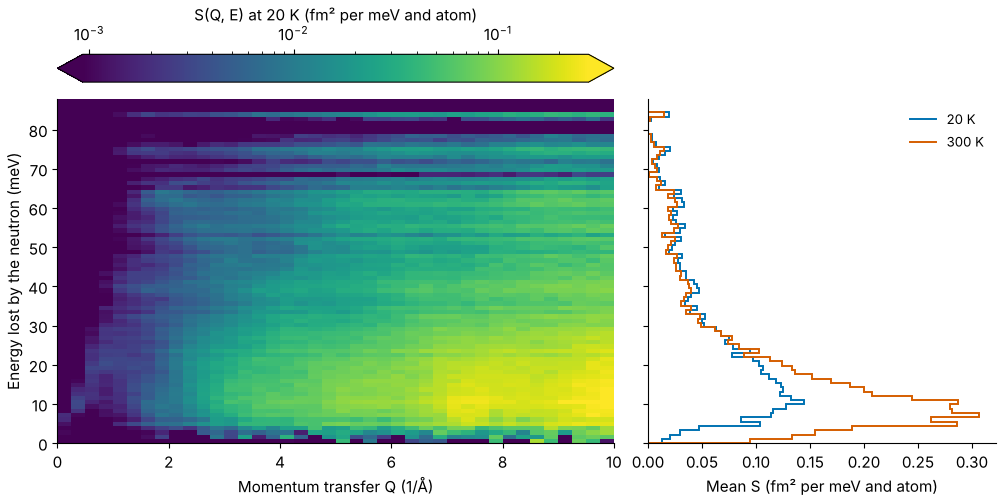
The coherent one-phonon scattering by a powder of S326 at 20 K (left, on a logarithmic scale), and its mean over Q from 2 to 10 1/Å at two temperatures (right). The speckle comes from sampling 100 vectors in each shell of Q.

These are the peaks of the mean spectrum at 20 K. A peak is a bin, 1.10 meV wide, that stands over three combined standard errors above the dip between it and any higher one. The search starts after the first bin that lies wholly above 0.1 THz, and at most the ten highest are listed.

| Energy (meV) | THz | S (fm² per meV and atom) | Standard error of S over ten batches of directions |
| --- | --- | --- | --- |
| 4.9 | 1.19 | 0.1037 | ±0.0035 |
| 10.4 | 2.52 | 0.1446 | ±0.0018 |
| 23.6 | 5.70 | 0.0944 | ±0.0012 |
| 26.9 | 6.50 | 0.0753 | ±0.0008 |
| 32.3 | 7.82 | 0.0530 | ±0.0009 |
| 34.5 | 8.35 | 0.0450 | ±0.0009 |
| 38.9 | 9.41 | 0.0468 | ±0.0007 |
| 47.7 | 11.53 | 0.0311 | ±0.0006 |
| 55.4 | 13.39 | 0.0337 | ±0.0006 |
| 60.9 | 14.72 | 0.0336 | ±0.0006 |

### Limits

The bars cover the sampling alone. Incoherent scattering, absorption, scattering by several phonons and the modes' widths are left out, as is which Q and E an instrument can reach. For these phonons DFT's structure of S326 was relaxed afresh in the learned potential, which changed it by 0.6% in volume and up to 0.33 Å in an atom's place. The phonons are those of the result, which can differ from the search's structure too. No separate long-range electric term is added to the phonons, so the splitting of longitudinal from transverse optical modes is missing at Γ and rough near it. The potential has no spins, and magnetic scattering is left out.

## Powder patterns and thermal motion of polymorph S326

DFT here is VASP in r²SCAN+rVV10.

The phonons here are calculated in the learned interatomic potential that was used for the structure search.

A powder pattern is how a laboratory would recognise the phase. The lines' places follow from the cell by Bragg's law, λ = 2d sin θ, and their strengths from the structure factor F = Σ f·exp(−2π² g·U·g)·exp(2πi g·r), summed over the atoms. Here g is the reciprocal vector of length 1/d, r an atom's place, U its tensor of mean square displacements, and f its scattering strength. For X-rays f starts at the atomic number and falls with sin θ/λ, and for neutrons it's a fixed length, which doesn't grow with the atomic number. Both come from standard tables for neutral, natural atoms. The wavelength is set to λ = 1.5406 Å (copper Kα₁) throughout.

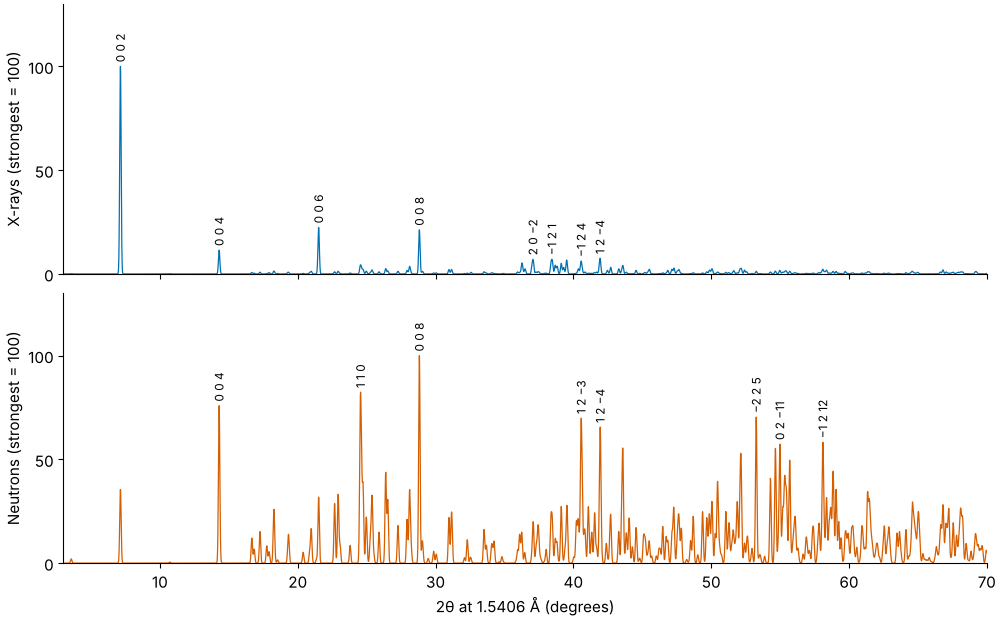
The calculated powder pattern of S326, for X-rays (top) and neutrons (bottom). Lines are given a full width of 0.12°, and some strong peaks are labelled, in the conventional cell of S326, by the reflection that adds the most at their top.

### Polymorph S326

DFT's static cell, in P1, has a = 4.924, b = 5.303 and c = 24.740 Å, with α = 86.6°, β = 89.7° and γ = 89.8°. The thermal strain comes from the learned potential's phonons in twelve strained cells. To first order it is the elastic compliance times Σ E·γ/V, where E is a mode's energy with its zero-point part, γ its Grüneisen tensor and V the volume. At 300 K that gives 0.42%, 0.39% and 0.25% along a, b and c. The cell then has a = 4.945, b = 5.323 and c = 24.802 Å, with α = 86.6°, β = 89.6° and γ = 89.8°, which is 1.1% larger in volume. The fractional coordinates are left as DFT's.

#### Thermal motion

An atom of mass m has U = Σ E·e·e*/(m·ω²), averaged over the mesh's wave vectors and summed over the branches, where E is a mode's energy with its zero-point part and e the atom's part of its eigenvector. These come from the learned potential's harmonic phonons, on a mesh of 12×12×2. A finite mesh misses a little of the longest waves' motion. At 300 K the distinct sites have the following, in Å², with B = 8π²U for the mean.

| Element and Wyckoff letter | x | y | z | Least U | Middle | Greatest | Mean U | B |
| --- | --- | --- | --- | --- | --- | --- | --- | --- |
| O a | 0.7255 | 0.0729 | 0.7896 | 0.0059 | 0.0075 | 0.0099 | 0.0078 | 0.61 |
| O a | 0.2109 | 0.7318 | 0.1939 | 0.0068 | 0.0075 | 0.0080 | 0.0074 | 0.59 |
| O a | 0.3284 | 0.6001 | 0.6993 | 0.0067 | 0.0076 | 0.0087 | 0.0077 | 0.61 |
| O a | 0.8493 | 0.2031 | 0.2942 | 0.0055 | 0.0074 | 0.0108 | 0.0079 | 0.62 |
| F a | 0.4905 | 0.4383 | 0.3521 | 0.0060 | 0.0130 | 0.0163 | 0.0118 | 0.93 |
| F a | 0.0866 | 0.7607 | 0.4613 | 0.0066 | 0.0131 | 0.0349 | 0.0182 | 1.44 |
| F a | 0.9505 | 0.9870 | 0.5477 | 0.0065 | 0.0110 | 0.0174 | 0.0117 | 0.92 |
| F a | 0.6229 | 0.0634 | 0.6317 | 0.0062 | 0.0111 | 0.0163 | 0.0112 | 0.88 |
| F a | 0.9309 | 0.7513 | 0.0448 | 0.0068 | 0.0084 | 0.0171 | 0.0108 | 0.85 |
| F a | 0.3958 | 0.5638 | 0.0844 | 0.0059 | 0.0116 | 0.0222 | 0.0132 | 1.04 |
| F a | 0.0934 | 0.8378 | 0.8606 | 0.0061 | 0.0119 | 0.0154 | 0.0112 | 0.88 |
| F a | 0.2465 | 0.3194 | 0.9686 | 0.0068 | 0.0137 | 0.0246 | 0.0150 | 1.19 |
| F a | 0.2371 | 0.4475 | 0.5976 | 0.0060 | 0.0158 | 0.0180 | 0.0132 | 1.04 |
| F a | 0.1277 | 0.0148 | 0.6478 | 0.0069 | 0.0080 | 0.0141 | 0.0097 | 0.76 |
| F a | 0.0335 | 0.3391 | 0.3977 | 0.0059 | 0.0165 | 0.0211 | 0.0145 | 1.14 |
| F a | 0.9283 | 0.8168 | 0.3641 | 0.0062 | 0.0134 | 0.0157 | 0.0118 | 0.93 |
| F a | 0.9701 | 0.3695 | 0.8728 | 0.0060 | 0.0115 | 0.0289 | 0.0155 | 1.22 |
| F a | 0.7948 | 0.0103 | 0.9466 | 0.0066 | 0.0130 | 0.0245 | 0.0147 | 1.16 |
| F a | 0.8750 | 0.4518 | 0.1340 | 0.0066 | 0.0109 | 0.0204 | 0.0126 | 1.00 |
| F a | 0.7922 | 0.9652 | 0.1320 | 0.0059 | 0.0117 | 0.0204 | 0.0127 | 1.00 |
| F a | 0.2810 | 0.7950 | 0.9604 | 0.0068 | 0.0151 | 0.0165 | 0.0128 | 1.01 |
| F a | 0.4546 | 0.2581 | 0.8735 | 0.0054 | 0.0128 | 0.0245 | 0.0143 | 1.13 |
| F a | 0.8026 | 0.2479 | 0.0347 | 0.0067 | 0.0119 | 0.0202 | 0.0129 | 1.02 |
| F a | 0.2963 | 0.0474 | 0.0706 | 0.0066 | 0.0109 | 0.0145 | 0.0107 | 0.84 |
| F a | 0.4539 | 0.8370 | 0.5481 | 0.0070 | 0.0104 | 0.0176 | 0.0116 | 0.92 |
| F a | 0.7978 | 0.4538 | 0.5313 | 0.0064 | 0.0139 | 0.0332 | 0.0178 | 1.41 |
| F a | 0.5488 | 0.5961 | 0.4451 | 0.0065 | 0.0115 | 0.0179 | 0.0120 | 0.95 |
| F a | 0.6494 | 0.0749 | 0.4476 | 0.0068 | 0.0108 | 0.0200 | 0.0125 | 0.99 |
| F a | 0.5842 | 0.7237 | 0.8744 | 0.0057 | 0.0107 | 0.0201 | 0.0122 | 0.96 |
| F a | 0.3734 | 0.2266 | 0.1641 | 0.0074 | 0.0100 | 0.0155 | 0.0110 | 0.87 |
| F a | 0.7531 | 0.5510 | 0.6320 | 0.0066 | 0.0132 | 0.0152 | 0.0117 | 0.92 |
| F a | 0.4178 | 0.9360 | 0.3572 | 0.0059 | 0.0114 | 0.0198 | 0.0124 | 0.98 |
| Fe a | 0.0664 | 0.0256 | 0.0000 | 0.0048 | 0.0065 | 0.0092 | 0.0068 | 0.54 |
| Fe a | 0.7390 | 0.7924 | 0.4969 | 0.0048 | 0.0074 | 0.0085 | 0.0069 | 0.55 |
| Fe a | 0.9050 | 0.2595 | 0.5952 | 0.0049 | 0.0060 | 0.0068 | 0.0059 | 0.47 |
| Fe a | 0.2480 | 0.6461 | 0.3954 | 0.0052 | 0.0053 | 0.0070 | 0.0058 | 0.46 |
| Fe a | 0.2689 | 0.5514 | 0.9029 | 0.0048 | 0.0052 | 0.0080 | 0.0060 | 0.47 |
| Fe a | 0.5995 | 0.2594 | 0.0997 | 0.0050 | 0.0062 | 0.0071 | 0.0061 | 0.48 |
| Fe a | 0.7744 | 0.0511 | 0.8678 | 0.0051 | 0.0055 | 0.0066 | 0.0057 | 0.45 |
| Fe a | 0.1040 | 0.7459 | 0.1188 | 0.0058 | 0.0064 | 0.0075 | 0.0066 | 0.52 |
| Fe a | 0.4112 | 0.7442 | 0.6264 | 0.0053 | 0.0058 | 0.0076 | 0.0062 | 0.49 |
| Fe a | 0.7352 | 0.1476 | 0.3698 | 0.0049 | 0.0062 | 0.0066 | 0.0059 | 0.47 |
| Pd a | 0.4970 | 0.3246 | 0.7454 | 0.0049 | 0.0071 | 0.0085 | 0.0068 | 0.54 |
| Pd a | 0.4964 | 0.8269 | 0.7498 | 0.0055 | 0.0072 | 0.0080 | 0.0069 | 0.54 |
| Pd a | 0.5506 | 0.7152 | 0.2436 | 0.0066 | 0.0075 | 0.0452 | 0.0198 | 1.56 |
| Pd a | 0.0473 | 0.4691 | 0.2470 | 0.0052 | 0.0066 | 0.0080 | 0.0066 | 0.52 |
| Pd a | 0.9709 | 0.5617 | 0.7391 | 0.0067 | 0.0075 | 0.0442 | 0.0195 | 1.54 |
| Pd a | 0.9822 | 0.0610 | 0.7271 | 0.0056 | 0.0067 | 0.0087 | 0.0070 | 0.55 |
| Pd a | 0.0465 | 0.9661 | 0.2463 | 0.0051 | 0.0065 | 0.0081 | 0.0066 | 0.52 |
| Pd a | 0.5681 | 0.2171 | 0.2362 | 0.0057 | 0.0072 | 0.0086 | 0.0072 | 0.57 |

| T (K) | Mean U of O | Mean U of F | Mean U of Fe | Mean U of Pd |
| --- | --- | --- | --- | --- |
| 0 | 0.0028 | 0.0041 | 0.0016 | 0.0016 |
| 100 | 0.0039 | 0.0057 | 0.0026 | 0.0037 |
| 200 | 0.0057 | 0.0091 | 0.0043 | 0.0068 |
| 300 | 0.0077 | 0.0128 | 0.0062 | 0.0101 |
| 400 | 0.0098 | 0.0167 | 0.0081 | 0.0133 |
| 600 | 0.0143 | 0.0247 | 0.0121 | 0.0199 |
| 900 | 0.0210 | 0.0367 | 0.0180 | 0.0298 |

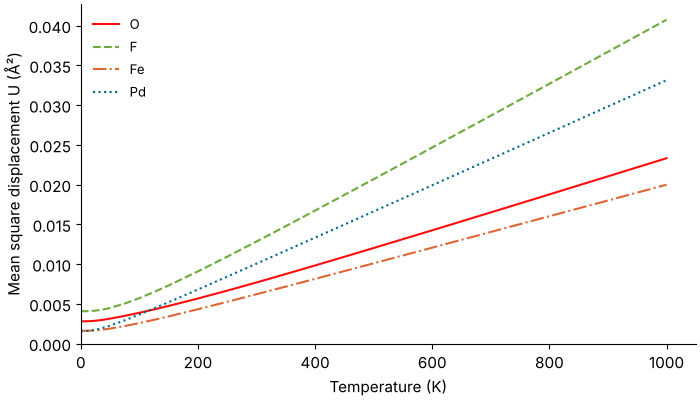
The harmonic mean square displacement along one direction in S326, averaged over directions and over each element's atoms. What remains at 0 K is zero-point motion.

#### The strongest X-ray line, worked through

For 0 0 2, d = 12.3787 Å, so 2θ = 7.14° and sin θ/λ = 0.0404 per Å. Each element's sum is over its atoms in the calculated cell of 50, and holds their phases and thermal factors.

| Element | f (electrons) | Sum, real part | Imaginary part |
| --- | --- | --- | --- |
| O | 7.87 | −3.291 | 0.238 |
| F | 8.88 | 9.077 | −0.174 |
| Fe | 25.54 | 3.177 | −0.061 |
| Pd | 45.49 | −7.912 | 0.815 |

Adding f times each sum gives |F| = 227.0 electrons. The line's strength is |F|² times the number of equivalent reflections, 2, times the Lorentz and polarisation factor (1 + cos²2θ)/(sin²θ·cos θ) = 513.5. Neutrons have the same form without the factor 1 + cos²2θ.

#### Lines

From 2θ = 3.1° to 70°, 465 distinct reflections reach 1% of the strongest for X-rays or for neutrons. These are the 150 strongest. Reflections that overlap are listed apart.

| h k l | d (Å) | 2θ (°) | Equivalents | X-ray F (electrons) | X-ray strength (strongest = 100) | Neutron F (fm) | Neutron strength (strongest = 100) |
| --- | --- | --- | --- | --- | --- | --- | --- |
| 0 0 2 | 12.3787 | 7.14 | 2 | 227.0 | 100.0 | 16.2 | 35.5 |
| 0 0 4 | 6.1893 | 14.30 | 2 | 155.0 | 11.5 | 47.1 | 75.9 |
| 0 1 0 | 5.3139 | 16.67 | 2 | 45.2 | 0.7 | 21.8 | 12.0 |
| 0 1 −1 | 5.1331 | 17.26 | 2 | 50.7 | 0.8 | 25.4 | 15.2 |
| 1 0 1 | 4.8548 | 18.26 | 2 | 58.3 | 1.0 | 29.3 | 18.1 |
| 1 0 −1 | 4.8436 | 18.30 | 2 | 43.4 | 0.5 | 21.7 | 9.9 |
| 1 0 −3 | 4.2305 | 20.98 | 2 | 75.4 | 1.2 | 31.6 | 16.1 |
| 0 0 6 | 4.1262 | 21.52 | 2 | 329.6 | 22.4 | 45.5 | 31.8 |
| 0 1 −4 | 3.9180 | 22.68 | 2 | 75.2 | 1.0 | 45.5 | 28.7 |
| 1 0 4 | 3.8747 | 22.93 | 2 | 84.9 | 1.3 | 49.3 | 32.9 |
| 1 1 0 | 3.6252 | 24.54 | 2 | 146.8 | 3.4 | 73.3 | 63.9 |
| 1 −1 0 | 3.6149 | 24.61 | 2 | 103.7 | 1.7 | 51.6 | 31.5 |
| 1 1 1 | 3.6103 | 24.64 | 2 | 80.9 | 1.0 | 35.3 | 14.7 |
| −1 1 1 | 3.5956 | 24.74 | 2 | 116.5 | 2.1 | 54.9 | 35.3 |
| 1 1 −1 | 3.5639 | 24.96 | 2 | 81.0 | 1.0 | 36.7 | 15.5 |
| 1 1 2 | 3.5221 | 25.27 | 2 | 60.6 | 0.5 | 29.7 | 9.9 |
| −1 1 2 | 3.5042 | 25.40 | 2 | 109.6 | 1.7 | 49.9 | 27.7 |
| 1 1 −2 | 3.4375 | 25.90 | 2 | 74.1 | 0.8 | 32.2 | 11.1 |
| 1 1 3 | 3.3756 | 26.38 | 2 | 138.4 | 2.6 | 64.7 | 43.4 |
| 0 1 6 | 3.3575 | 26.53 | 2 | 46.2 | 0.3 | 37.3 | 14.3 |
| −1 1 3 | 3.3560 | 26.54 | 2 | 92.4 | 1.1 | 39.6 | 16.1 |
| 1 −1 3 | 3.2680 | 27.27 | 2 | 88.3 | 1.0 | 38.5 | 14.4 |
| 1 1 4 | 3.1915 | 27.93 | 2 | 118.4 | 1.7 | 47.6 | 21.0 |
| −1 1 4 | 3.1718 | 28.11 | 2 | 133.0 | 2.1 | 52.8 | 25.6 |
| 0 1 −6 | 3.1688 | 28.14 | 2 | 115.1 | 1.6 | 32.7 | 9.8 |
| 0 0 8 | 3.0947 | 28.83 | 2 | 436.7 | 21.2 | 106.9 | 100.0 |
| 1 0 7 | 2.8849 | 30.97 | 2 | 148.9 | 2.1 | 53.5 | 21.9 |
| 1 0 −7 | 2.8685 | 31.15 | 2 | 124.6 | 1.5 | 38.2 | 11.1 |
| −1 1 6 | 2.7691 | 32.30 | 2 | 68.2 | 0.4 | 40.0 | 11.3 |
| 1 −1 6 | 2.6716 | 33.52 | 2 | 110.5 | 1.0 | 49.0 | 15.8 |
| 1 0 −8 | 2.6162 | 34.25 | 2 | 57.9 | 0.3 | 40.3 | 10.3 |
| 0 2 −3 | 2.4862 | 36.10 | 2 | 88.7 | 0.5 | 46.5 | 12.4 |
| 0 0 10 | 2.4757 | 36.26 | 2 | 205.1 | 2.9 | 40.3 | 9.3 |
| 2 0 −2 | 2.4218 | 37.09 | 2 | 299.3 | 5.8 | 58.6 | 18.8 |
| 0 2 5 | 2.4016 | 37.42 | 2 | 89.2 | 0.5 | 46.7 | 11.7 |
| 1 0 −9 | 2.3978 | 37.48 | 2 | 110.3 | 0.8 | 42.9 | 9.9 |
| 1 2 0 | 2.3433 | 38.38 | 2 | 258.8 | 4.0 | 50.5 | 13.1 |
| −1 2 1 | 2.3382 | 38.47 | 2 | 240.3 | 3.4 | 54.0 | 14.9 |
| 1 2 2 | 2.3261 | 38.68 | 2 | 263.8 | 4.1 | 46.7 | 11.1 |
| 2 0 4 | 2.3008 | 39.12 | 2 | 293.9 | 5.0 | 70.7 | 24.9 |
| −1 2 3 | 2.2790 | 39.51 | 2 | 203.2 | 2.3 | 43.7 | 9.3 |
| 1 −2 2 | 2.2766 | 39.55 | 2 | 177.2 | 1.8 | 58.0 | 16.4 |
| 1 1 9 | 2.2405 | 40.22 | 2 | 61.4 | 0.2 | 56.8 | 15.2 |
| −2 1 1 | 2.2341 | 40.34 | 2 | 50.9 | 0.1 | 50.4 | 12.0 |
| −1 2 4 | 2.2237 | 40.54 | 2 | 233.7 | 2.9 | 58.8 | 16.1 |
| 1 2 −3 | 2.2220 | 40.57 | 2 | 192.3 | 2.0 | 97.8 | 44.6 |
| 1 0 10 | 2.2191 | 40.62 | 2 | 85.4 | 0.4 | 50.3 | 11.8 |
| 2 0 5 | 2.2174 | 40.66 | 2 | 127.6 | 0.9 | 55.6 | 14.3 |
| −2 1 2 | 2.2111 | 40.78 | 2 | 63.4 | 0.2 | 47.5 | 10.4 |
| 2 0 −5 | 2.2067 | 40.86 | 2 | 125.9 | 0.8 | 48.1 | 10.7 |
| 0 1 −10 | 2.1946 | 41.10 | 2 | 71.4 | 0.3 | 64.6 | 19.0 |
| 2 1 3 | 2.1825 | 41.33 | 2 | 62.6 | 0.2 | 56.9 | 14.6 |
| −2 1 3 | 2.1719 | 41.55 | 2 | 98.6 | 0.5 | 72.7 | 23.6 |
| −1 2 5 | 2.1556 | 41.87 | 2 | 197.4 | 1.9 | 46.9 | 9.7 |
| 1 2 −4 | 2.1523 | 41.94 | 2 | 310.3 | 4.7 | 97.6 | 41.9 |
| 2 −1 3 | 2.1505 | 41.98 | 2 | 79.3 | 0.3 | 46.3 | 9.4 |
| 2 0 −6 | 2.1153 | 42.71 | 2 | 257.1 | 3.1 | 70.0 | 20.8 |
| 1 2 6 | 2.0879 | 43.30 | 2 | 225.4 | 2.3 | 52.7 | 11.5 |
| −1 2 6 | 2.0787 | 43.50 | 2 | 155.2 | 1.1 | 56.5 | 13.2 |
| 1 −2 5 | 2.0746 | 43.59 | 2 | 260.5 | 3.1 | 106.1 | 46.2 |
| 0 0 12 | 2.0631 | 43.85 | 2 | 134.1 | 0.8 | 58.3 | 13.8 |
| −2 1 5 | 2.0555 | 44.02 | 2 | 61.2 | 0.2 | 52.5 | 11.1 |
| 1 0 11 | 2.0531 | 44.07 | 2 | 34.2 | 0.1 | 58.7 | 13.9 |
| 2 0 7 | 2.0322 | 44.55 | 2 | 202.6 | 1.8 | 64.4 | 16.4 |
| 1 −1 10 | 2.0090 | 45.09 | 2 | 58.3 | 0.1 | 55.6 | 11.9 |
| 1 1 11 | 1.9520 | 46.49 | 2 | 113.4 | 0.5 | 63.0 | 14.6 |
| −1 1 11 | 1.9424 | 46.73 | 2 | 106.6 | 0.4 | 58.2 | 12.3 |
| 2 0 8 | 1.9374 | 46.86 | 2 | 212.8 | 1.7 | 53.6 | 10.4 |
| 2 0 −8 | 1.9260 | 47.15 | 2 | 240.4 | 2.2 | 61.7 | 13.7 |
| 2 1 7 | 1.9217 | 47.26 | 2 | 83.4 | 0.3 | 61.6 | 13.5 |
| 1 2 8 | 1.9201 | 47.30 | 2 | 262.7 | 2.6 | 65.9 | 15.5 |
| 1 −2 7 | 1.9072 | 47.64 | 2 | 202.8 | 1.5 | 53.2 | 9.9 |
| 1 0 −12 | 1.9000 | 47.84 | 2 | 95.2 | 0.3 | 68.9 | 16.6 |
| 2 −1 7 | 1.8753 | 48.50 | 2 | 71.8 | 0.2 | 52.6 | 9.4 |
| 2 1 −7 | 1.8691 | 48.68 | 2 | 89.8 | 0.3 | 58.4 | 11.6 |
| 0 2 10 | 1.8677 | 48.72 | 2 | 101.2 | 0.4 | 61.8 | 12.9 |
| 2 0 9 | 1.8444 | 49.37 | 2 | 108.4 | 0.4 | 74.3 | 18.3 |
| 2 0 −9 | 1.8334 | 49.69 | 2 | 161.4 | 0.9 | 68.8 | 15.5 |
| 1 1 12 | 1.8289 | 49.82 | 2 | 81.6 | 0.2 | 53.5 | 9.3 |
| −1 2 9 | 1.8266 | 49.88 | 2 | 218.2 | 1.6 | 67.4 | 14.8 |
| 1 −2 8 | 1.8224 | 50.01 | 2 | 162.2 | 0.9 | 56.9 | 10.5 |
| −1 1 12 | 1.8204 | 50.07 | 2 | 78.1 | 0.2 | 65.0 | 13.7 |
| 1 2 −8 | 1.8202 | 50.07 | 2 | 236.2 | 1.8 | 55.3 | 9.9 |
| 2 2 0 | 1.8126 | 50.30 | 2 | 93.6 | 0.3 | 61.0 | 12.0 |
| −2 2 1 | 1.8074 | 50.45 | 2 | 143.8 | 0.7 | 92.9 | 27.6 |
| 2 2 2 | 1.8052 | 50.52 | 2 | 102.8 | 0.3 | 59.7 | 11.4 |
| 2 2 3 | 1.7873 | 51.06 | 2 | 158.1 | 0.8 | 89.0 | 24.8 |
| 2 −2 2 | 1.7793 | 51.31 | 2 | 88.4 | 0.2 | 59.3 | 10.9 |
| 0 2 11 | 1.7702 | 51.59 | 2 | 125.9 | 0.5 | 55.3 | 9.4 |
| 2 2 4 | 1.7611 | 51.88 | 2 | 112.7 | 0.4 | 83.0 | 21.0 |
| 2 0 10 | 1.7547 | 52.08 | 2 | 241.8 | 1.8 | 75.6 | 17.3 |
| 2 −2 3 | 1.7524 | 52.15 | 2 | 115.6 | 0.4 | 78.3 | 18.6 |
| −2 2 4 | 1.7521 | 52.16 | 2 | 112.2 | 0.4 | 63.6 | 12.2 |
| 1 2 10 | 1.7510 | 52.20 | 2 | 245.5 | 1.8 | 72.0 | 15.7 |
| 1 2 −9 | 1.7369 | 52.65 | 2 | 22.5 | 0.0 | 57.6 | 9.9 |
| 2 2 −4 | 1.7187 | 53.25 | 2 | 121.7 | 0.4 | 84.4 | 20.8 |
| 2 −2 4 | 1.7183 | 53.27 | 2 | 84.5 | 0.2 | 59.3 | 10.3 |
| −2 2 5 | 1.7180 | 53.28 | 2 | 143.5 | 0.6 | 112.1 | 36.8 |
| 2 1 10 | 1.6887 | 54.28 | 2 | 120.2 | 0.4 | 72.9 | 15.1 |
| 2 2 6 | 1.6878 | 54.31 | 2 | 145.8 | 0.6 | 98.5 | 27.5 |
| −2 2 6 | 1.6780 | 54.65 | 2 | 74.2 | 0.1 | 69.9 | 13.7 |
| 2 2 −5 | 1.6779 | 54.66 | 2 | 74.8 | 0.2 | 61.3 | 10.6 |
| −2 1 10 | 1.6772 | 54.68 | 2 | 143.6 | 0.6 | 88.2 | 21.8 |
| 1 3 1 | 1.6718 | 54.87 | 2 | 75.9 | 0.2 | 57.9 | 9.3 |
| 0 2 −11 | 1.6690 | 54.97 | 2 | 148.5 | 0.6 | 83.7 | 19.5 |
| −1 3 1 | 1.6683 | 55.00 | 2 | 116.6 | 0.4 | 80.8 | 18.2 |
| 1 0 14 | 1.6683 | 55.00 | 2 | 127.2 | 0.4 | 61.1 | 10.4 |
| −1 3 2 | 1.6631 | 55.19 | 2 | 96.1 | 0.2 | 73.6 | 15.0 |
| 2 0 −11 | 1.6594 | 55.32 | 2 | 46.5 | 0.1 | 61.0 | 10.2 |
| 1 −2 10 | 1.6591 | 55.33 | 2 | 155.3 | 0.6 | 83.7 | 19.3 |
| 1 2 −10 | 1.6566 | 55.42 | 2 | 195.3 | 1.0 | 71.7 | 14.1 |
| 1 3 3 | 1.6547 | 55.49 | 2 | 120.4 | 0.4 | 84.1 | 19.4 |
| −1 3 3 | 1.6505 | 55.64 | 2 | 68.5 | 0.1 | 65.3 | 11.6 |
| 0 1 −14 | 1.6487 | 55.71 | 2 | 218.0 | 1.2 | 126.1 | 43.2 |
| 1 3 −2 | 1.6415 | 55.97 | 2 | 102.0 | 0.3 | 58.9 | 9.4 |
| 1 −3 2 | 1.6395 | 56.05 | 2 | 92.6 | 0.2 | 59.8 | 9.6 |
| 2 1 −10 | 1.6379 | 56.11 | 2 | 122.8 | 0.4 | 70.2 | 13.3 |
| −1 3 5 | 1.6055 | 57.34 | 2 | 108.3 | 0.3 | 66.6 | 11.5 |
| −2 1 11 | 1.6033 | 57.43 | 2 | 111.7 | 0.3 | 73.0 | 13.8 |
| 1 2 12 | 1.5929 | 57.84 | 2 | 142.9 | 0.5 | 68.3 | 12.0 |
| −1 2 12 | 1.5864 | 58.10 | 2 | 259.2 | 1.6 | 119.5 | 36.4 |
| 2 2 −7 | 1.5843 | 58.18 | 2 | 106.8 | 0.3 | 63.8 | 10.4 |
| 1 2 −11 | 1.5800 | 58.36 | 2 | 176.6 | 0.7 | 68.6 | 11.9 |
| 1 3 6 | 1.5796 | 58.38 | 2 | 105.2 | 0.3 | 71.3 | 12.9 |
| 2 −1 11 | 1.5720 | 58.68 | 2 | 109.0 | 0.3 | 87.3 | 19.1 |
| 1 0 15 | 1.5684 | 58.83 | 2 | 176.4 | 0.7 | 80.3 | 16.1 |
| 3 1 2 | 1.5676 | 58.86 | 2 | 138.8 | 0.4 | 91.5 | 20.9 |
| −3 1 2 | 1.5628 | 59.06 | 2 | 131.3 | 0.4 | 78.7 | 15.4 |
| 1 0 −15 | 1.5628 | 59.06 | 2 | 187.0 | 0.8 | 87.4 | 19.0 |
| 3 1 −2 | 1.5584 | 59.25 | 2 | 111.5 | 0.3 | 65.1 | 10.5 |
| 3 −1 2 | 1.5582 | 59.25 | 2 | 78.1 | 0.1 | 61.9 | 9.5 |
| 3 0 6 | 1.5339 | 60.29 | 2 | 138.2 | 0.4 | 74.4 | 13.3 |
| 3 1 −4 | 1.5184 | 60.97 | 2 | 57.8 | 0.1 | 64.3 | 9.8 |
| 0 1 16 | 1.5100 | 61.35 | 2 | 144.8 | 0.4 | 98.9 | 23.0 |
| 1 2 −12 | 1.5076 | 61.45 | 2 | 212.9 | 0.9 | 96.9 | 22.0 |
| 3 1 6 | 1.4836 | 62.56 | 2 | 86.7 | 0.1 | 68.9 | 10.8 |
| 3 −1 6 | 1.4641 | 63.49 | 2 | 102.1 | 0.2 | 75.0 | 12.5 |
| 3 1 −6 | 1.4606 | 63.66 | 2 | 71.0 | 0.1 | 73.2 | 11.9 |
| 1 −2 13 | 1.4419 | 64.58 | 2 | 168.8 | 0.5 | 77.7 | 13.1 |
| 0 2 15 | 1.4410 | 64.63 | 2 | 155.3 | 0.4 | 78.3 | 13.3 |
| 1 2 −13 | 1.4394 | 64.71 | 2 | 158.5 | 0.5 | 83.0 | 14.9 |
| 0 2 −14 | 1.4332 | 65.02 | 2 | 118.2 | 0.3 | 79.2 | 13.5 |
| −2 1 14 | 1.4013 | 66.69 | 2 | 44.2 | 0.0 | 69.4 | 10.0 |
| −3 2 1 | 1.3987 | 66.83 | 2 | 240.3 | 1.0 | 89.3 | 16.6 |
| 3 −1 8 | 1.3956 | 67.00 | 2 | 94.8 | 0.2 | 72.3 | 10.8 |
| 3 1 −8 | 1.3910 | 67.25 | 2 | 143.7 | 0.4 | 89.0 | 16.3 |
| −1 2 15 | 1.3810 | 67.81 | 2 | 157.3 | 0.4 | 69.7 | 9.9 |
| 2 0 15 | 1.3766 | 68.05 | 2 | 125.9 | 0.3 | 78.3 | 12.4 |
| 3 −2 3 | 1.3733 | 68.24 | 2 | 227.3 | 0.9 | 72.8 | 10.7 |
| 3 2 −4 | 1.3571 | 69.17 | 2 | 238.8 | 0.9 | 69.3 | 9.5 |

### Limits

Texture, absorption, anomalous scattering and diffuse scattering are left out. The peaks' angles have no error bar, since the learned potential's relaxed structure is too far from DFT's for their lines to be compared. The neutron pattern is the nuclei's alone, with no magnetic lines. For these phonons DFT's structure of S326 was relaxed afresh in the learned potential, which changed it by 0.6% in volume and up to 0.33 Å in an atom's place. Only the thermal motion and expansion come from the result, which can differ from the search's structure too. No separate long-range electric term is added to the phonons, so the splitting of longitudinal from transverse optical modes is missing at Γ and rough near it. Fluorescence from Fe would raise the background at this wavelength (copper Kα₁).

## Local structure and the atoms' vibrations of polymorph S326

The phonons here are calculated in the learned interatomic potential that was used for the structure search.

Total scattering and X-ray absorption fine structure see distances between atoms, blurred by vibration. Neighbours tend to move together, so the blur is less than their separate motions would give. For two atoms joined by the unit vector d, the mean square relative displacement is σ² = d·U₁·d + d·U₂·d − 2⟨(d·u₁)(d·u₂)⟩, where U is an atom's own mean square displacement and the last term is summed over all the phonons with their phases.

### Polymorph S326

The phonons are the learned potential's, from a supercell of 2900 atoms and a mesh of 12×12×2 wave vectors. Distances are those of its static structure, with no thermal expansion.

#### Near contacts

Each row is a set of contacts that symmetry makes equal, in the first shell of its two elements. Two elements are listed if their shortest distance is within 1.25 times the larger of their nearest-neighbour distances. A shell ends at the widest gap in their distances that begins within 1.35 times the shortest. σ² is in Å². The last column is the share of the two atoms' separate motion at 300 K that their moving together removes.

| Pair | Length (Å) | In the primitive cell | σ² at 20 K | σ² at 100 K | σ² at 200 K | σ² at 300 K | σ² at 450 K | σ² at 600 K | Correlation |
| --- | --- | --- | --- | --- | --- | --- | --- | --- | --- |
| Fe–O | 1.940 | 1 | 0.0030 | 0.0031 | 0.0035 | 0.0042 | 0.0056 | 0.0070 | 69% |
| Fe–O | 1.952 | 1 | 0.0026 | 0.0027 | 0.0032 | 0.0038 | 0.0049 | 0.0061 | 69% |
| Fe–O | 1.959 | 1 | 0.0030 | 0.0031 | 0.0036 | 0.0044 | 0.0058 | 0.0074 | 67% |
| Fe–O | 1.981 | 1 | 0.0028 | 0.0029 | 0.0035 | 0.0042 | 0.0056 | 0.0071 | 63% |
| Pd–O | 1.968 | 1 | 0.0023 | 0.0023 | 0.0025 | 0.0028 | 0.0035 | 0.0043 | 82% |
| Pd–O | 1.983 | 1 | 0.0023 | 0.0023 | 0.0025 | 0.0029 | 0.0036 | 0.0045 | 76% |
| Pd–O | 1.987 | 1 | 0.0024 | 0.0024 | 0.0026 | 0.0030 | 0.0038 | 0.0048 | 83% |
| Pd–O | 2.000 | 1 | 0.0024 | 0.0025 | 0.0028 | 0.0032 | 0.0042 | 0.0052 | 78% |
| Pd–O | 2.002 | 1 | 0.0024 | 0.0025 | 0.0027 | 0.0031 | 0.0039 | 0.0049 | 75% |
| Pd–O | 2.011 | 1 | 0.0025 | 0.0026 | 0.0028 | 0.0033 | 0.0042 | 0.0052 | 75% |
| Pd–O | 2.012 | 1 | 0.0024 | 0.0025 | 0.0027 | 0.0031 | 0.0040 | 0.0050 | 74% |
| Pd–O | 2.014 | 1 | 0.0025 | 0.0026 | 0.0030 | 0.0035 | 0.0046 | 0.0058 | 77% |
| Pd–O | 2.016 | 1 | 0.0024 | 0.0025 | 0.0027 | 0.0032 | 0.0041 | 0.0051 | 74% |
| Pd–O | 2.016 | 1 | 0.0024 | 0.0025 | 0.0027 | 0.0032 | 0.0041 | 0.0051 | 75% |
| Pd–O | 2.018 | 1 | 0.0025 | 0.0026 | 0.0028 | 0.0033 | 0.0043 | 0.0053 | 78% |
| Pd–O | 2.059 | 1 | 0.0029 | 0.0031 | 0.0036 | 0.0045 | 0.0060 | 0.0076 | 72% |
| Fe–F | 1.883 | 1 | 0.0024 | 0.0024 | 0.0026 | 0.0031 | 0.0039 | 0.0049 | 80% |
| Fe–F | 1.887 | 1 | 0.0024 | 0.0024 | 0.0026 | 0.0031 | 0.0039 | 0.0049 | 77% |
| Fe–F | 1.891 | 1 | 0.0024 | 0.0025 | 0.0027 | 0.0032 | 0.0041 | 0.0051 | 75% |
| Fe–F | 1.897 | 1 | 0.0025 | 0.0025 | 0.0028 | 0.0033 | 0.0042 | 0.0053 | 74% |
| Fe–F | 1.898 | 1 | 0.0025 | 0.0026 | 0.0028 | 0.0033 | 0.0043 | 0.0053 | 76% |
| Fe–F | 1.905 | 1 | 0.0025 | 0.0025 | 0.0028 | 0.0033 | 0.0043 | 0.0054 | 78% |
| Fe–F | 1.909 | 1 | 0.0025 | 0.0026 | 0.0028 | 0.0033 | 0.0043 | 0.0053 | 72% |
| Fe–F | 1.913 | 1 | 0.0026 | 0.0027 | 0.0029 | 0.0035 | 0.0045 | 0.0057 | 72% |
| Fe–F | 1.914 | 1 | 0.0026 | 0.0027 | 0.0030 | 0.0036 | 0.0046 | 0.0058 | 75% |
| Fe–F | 1.914 | 1 | 0.0026 | 0.0026 | 0.0029 | 0.0035 | 0.0045 | 0.0057 | 68% |
| Fe–F | 1.915 | 1 | 0.0026 | 0.0026 | 0.0029 | 0.0035 | 0.0045 | 0.0056 | 70% |
| Fe–F | 1.916 | 1 | 0.0026 | 0.0026 | 0.0029 | 0.0035 | 0.0046 | 0.0057 | 69% |
| Fe–F | 1.920 | 1 | 0.0027 | 0.0027 | 0.0030 | 0.0036 | 0.0047 | 0.0060 | 76% |
| Fe–F | 1.920 | 1 | 0.0027 | 0.0027 | 0.0030 | 0.0036 | 0.0047 | 0.0059 | 75% |
| Fe–F | 1.921 | 1 | 0.0027 | 0.0027 | 0.0031 | 0.0037 | 0.0048 | 0.0061 | 74% |
| Fe–F | 1.921 | 1 | 0.0027 | 0.0027 | 0.0031 | 0.0037 | 0.0048 | 0.0060 | 74% |
| Fe–F | 1.922 | 1 | 0.0026 | 0.0027 | 0.0030 | 0.0035 | 0.0046 | 0.0057 | 75% |
| Fe–F | 1.923 | 1 | 0.0026 | 0.0027 | 0.0030 | 0.0036 | 0.0047 | 0.0059 | 71% |
| Fe–F | 1.925 | 1 | 0.0027 | 0.0028 | 0.0031 | 0.0038 | 0.0049 | 0.0062 | 70% |
| Fe–F | 1.926 | 1 | 0.0027 | 0.0027 | 0.0030 | 0.0036 | 0.0047 | 0.0059 | 72% |
| Fe–F | 1.928 | 1 | 0.0027 | 0.0028 | 0.0031 | 0.0037 | 0.0049 | 0.0062 | 71% |
| Fe–F | 1.930 | 1 | 0.0027 | 0.0028 | 0.0031 | 0.0038 | 0.0050 | 0.0063 | 69% |
| Fe–F | 1.931 | 1 | 0.0026 | 0.0027 | 0.0031 | 0.0037 | 0.0048 | 0.0061 | 72% |
| Fe–F | 1.931 | 1 | 0.0027 | 0.0028 | 0.0031 | 0.0037 | 0.0049 | 0.0061 | 72% |
| Fe–F | 1.932 | 1 | 0.0026 | 0.0027 | 0.0031 | 0.0037 | 0.0048 | 0.0060 | 68% |
| Fe–F | 1.932 | 1 | 0.0027 | 0.0027 | 0.0031 | 0.0037 | 0.0048 | 0.0061 | 71% |
| Fe–F | 1.932 | 1 | 0.0027 | 0.0027 | 0.0031 | 0.0037 | 0.0049 | 0.0062 | 70% |
| Fe–F | 1.937 | 1 | 0.0027 | 0.0028 | 0.0033 | 0.0039 | 0.0052 | 0.0066 | 69% |
| Fe–F | 1.939 | 1 | 0.0027 | 0.0027 | 0.0031 | 0.0037 | 0.0048 | 0.0061 | 72% |
| Fe–F | 1.940 | 1 | 0.0028 | 0.0028 | 0.0032 | 0.0039 | 0.0051 | 0.0064 | 69% |
| Fe–F | 1.942 | 1 | 0.0028 | 0.0029 | 0.0033 | 0.0040 | 0.0053 | 0.0067 | 68% |
| Fe–F | 1.943 | 1 | 0.0028 | 0.0029 | 0.0033 | 0.0040 | 0.0053 | 0.0067 | 67% |
| Fe–F | 1.943 | 1 | 0.0030 | 0.0030 | 0.0035 | 0.0042 | 0.0057 | 0.0072 | 70% |
| Fe–F | 1.945 | 1 | 0.0029 | 0.0030 | 0.0035 | 0.0043 | 0.0057 | 0.0073 | 69% |
| Fe–F | 1.945 | 1 | 0.0028 | 0.0029 | 0.0033 | 0.0040 | 0.0053 | 0.0067 | 64% |
| Fe–F | 1.948 | 1 | 0.0029 | 0.0029 | 0.0034 | 0.0042 | 0.0055 | 0.0070 | 68% |
| Fe–F | 1.949 | 1 | 0.0028 | 0.0029 | 0.0033 | 0.0040 | 0.0054 | 0.0068 | 67% |
| Fe–F | 1.950 | 1 | 0.0028 | 0.0029 | 0.0034 | 0.0041 | 0.0055 | 0.0070 | 73% |
| Fe–F | 1.952 | 1 | 0.0028 | 0.0029 | 0.0033 | 0.0040 | 0.0054 | 0.0068 | 66% |
| Fe–F | 1.953 | 1 | 0.0028 | 0.0029 | 0.0034 | 0.0041 | 0.0055 | 0.0070 | 66% |
| Fe–F | 1.954 | 1 | 0.0030 | 0.0030 | 0.0035 | 0.0042 | 0.0056 | 0.0072 | 70% |
| Fe–F | 1.959 | 1 | 0.0031 | 0.0032 | 0.0037 | 0.0046 | 0.0062 | 0.0079 | 67% |
| Fe–F | 1.963 | 1 | 0.0029 | 0.0030 | 0.0035 | 0.0043 | 0.0057 | 0.0072 | 71% |
| Fe–F | 1.965 | 1 | 0.0030 | 0.0031 | 0.0037 | 0.0046 | 0.0061 | 0.0078 | 66% |
| Fe–F | 1.969 | 1 | 0.0031 | 0.0032 | 0.0038 | 0.0047 | 0.0063 | 0.0081 | 67% |
| Fe–F | 1.970 | 1 | 0.0031 | 0.0032 | 0.0037 | 0.0045 | 0.0060 | 0.0077 | 66% |
| Fe–F | 1.970 | 1 | 0.0031 | 0.0032 | 0.0038 | 0.0047 | 0.0063 | 0.0080 | 64% |
| Fe–F | 1.972 | 1 | 0.0030 | 0.0032 | 0.0037 | 0.0047 | 0.0063 | 0.0080 | 63% |
| Fe–F | 1.973 | 1 | 0.0030 | 0.0031 | 0.0037 | 0.0046 | 0.0061 | 0.0078 | 69% |
| Fe–F | 1.982 | 1 | 0.0031 | 0.0032 | 0.0038 | 0.0047 | 0.0063 | 0.0081 | 67% |
| Fe–F | 1.987 | 1 | 0.0031 | 0.0033 | 0.0039 | 0.0049 | 0.0067 | 0.0085 | 66% |
| Fe–F | 2.016 | 1 | 0.0033 | 0.0036 | 0.0044 | 0.0056 | 0.0077 | 0.0099 | 57% |
| Fe–F | 2.071 | 1 | 0.0038 | 0.0041 | 0.0054 | 0.0070 | 0.0098 | 0.0126 | 46% |
| Fe–F | 2.072 | 1 | 0.0041 | 0.0045 | 0.0060 | 0.0080 | 0.0113 | 0.0147 | 43% |
| Fe–F | 2.109 | 1 | 0.0043 | 0.0050 | 0.0069 | 0.0093 | 0.0131 | 0.0172 | 37% |
| Fe–F | 2.174 | 1 | 0.0053 | 0.0064 | 0.0095 | 0.0131 | 0.0189 | 0.0248 | 25% |
| Pd–F | 2.025 | 1 | 0.0024 | 0.0024 | 0.0027 | 0.0033 | 0.0043 | 0.0054 | 82% |
| Pd–F | 2.137 | 1 | 0.0034 | 0.0036 | 0.0045 | 0.0059 | 0.0082 | 0.0106 | 63% |

Where a shell is narrow, a measurement sees its thermal σ² and the static variance of its lengths added together. By kind, and split at any gap of over 0.2 Å, these are:

| Pair | Contacts in the primitive cell | Mean length (Å) | Static variance (Å²) | Thermal σ² at 20 K (Å²) | At 300 K | Range of lengths (Å) | Range of σ² at 300 K |
| --- | --- | --- | --- | --- | --- | --- | --- |
| Fe–O | 4 | 1.958 | 0.0002 | 0.0028 | 0.0042 | 1.940 to 1.981 | 0.0038 to 0.0044 |
| Pd–O | 12 | 2.007 | 0.0005 | 0.0025 | 0.0033 | 1.968 to 2.059 | 0.0028 to 0.0045 |
| Fe–F | 56 | 1.949 | 0.0027 | 0.0029 | 0.0043 | 1.883 to 2.174 | 0.0031 to 0.0131 |
| Pd–F | 2 | 2.081 | 0.0031 | 0.0029 | 0.0046 | 2.025 to 2.137 | 0.0033 to 0.0059 |

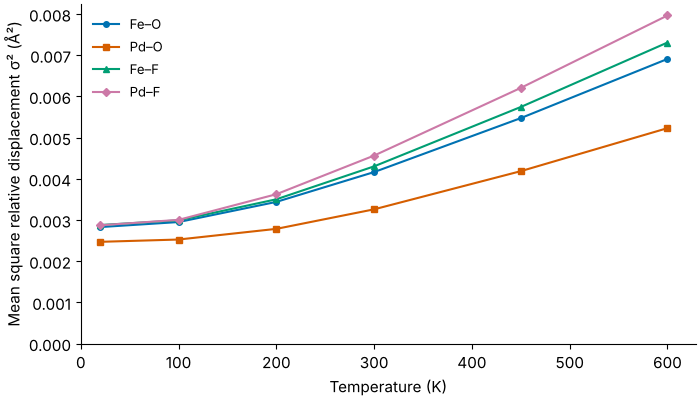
The mean σ² of each kind of near contact in S326. A stiff bond has a small value that rises slowly.

#### Pair distribution

Every pair within 13.5 Å adds a Gaussian of variance σ² at its distance. With ρᵢⱼ(r) the pairs of two elements per Å and per atom, each counted from both of its atoms, ρ the atoms per Å³ and w an element's weight, G(r) = Σ wᵢ·wⱼ·ρᵢⱼ(r)/(⟨w⟩²·r) − 4πr·ρ. Here ρ = 1/12.977. For X-rays w is taken as the atomic number, and for neutrons it is the natural element's scattering length in pymatgen's table. At 300 K, in 1/Å²:

| r (Å) | X-rays | neutrons |
| --- | --- | --- |
| 1.20 | −1.16 | −1.16 |
| 1.30 | −1.26 | −1.26 |
| 1.40 | −1.36 | −1.36 |
| 1.50 | −1.45 | −1.45 |
| 1.60 | −1.55 | −1.55 |
| 1.70 | −1.64 | −1.64 |
| 1.80 | −1.13 | −0.63 |
| 1.90 | 2.87 | 6.34 |
| 2.00 | 3.02 | 5.05 |
| 2.10 | −0.86 | −0.63 |
| 2.20 | −1.90 | −1.83 |
| 2.30 | −2.14 | −2.04 |
| 2.40 | −2.06 | −1.59 |
| 2.50 | −1.01 | −0.36 |
| 2.60 | 3.46 | 1.02 |
| 2.70 | 4.42 | 0.98 |
| 2.80 | 2.17 | 0.16 |
| 2.90 | 1.19 | −0.47 |
| 3.00 | 0.13 | −1.05 |
| 3.10 | −0.87 | −1.35 |
| 3.20 | −1.18 | −1.24 |
| 3.30 | −1.11 | −1.12 |
| 3.40 | −0.55 | −0.81 |
| 3.50 | 0.15 | −0.12 |
| 3.60 | 1.39 | 1.40 |
| 3.70 | 1.46 | 2.01 |
| 3.80 | −0.13 | 0.98 |
| 3.90 | −1.08 | 0.15 |
| 4.00 | −1.17 | −0.28 |
| 4.10 | −0.90 | −0.52 |
| 4.20 | −0.49 | −0.26 |
| 4.30 | −0.39 | 0.09 |
| 4.40 | −0.25 | 0.30 |
| 4.50 | 0.49 | 0.33 |
| 4.60 | 1.41 | 0.15 |
| 4.70 | 1.59 | −0.11 |
| 4.80 | 1.08 | −0.16 |
| 4.90 | 1.03 | 0.26 |
| 5.00 | 0.79 | 0.43 |
| 5.10 | −0.03 | 0.18 |
| 5.20 | 0.66 | 0.65 |
| 5.30 | 1.27 | 1.11 |
| 5.40 | 0.38 | 0.79 |
| 5.50 | 0.84 | 0.52 |
| 5.60 | 1.62 | 0.23 |
| 5.70 | 0.66 | −0.52 |
| 5.80 | −0.92 | −1.27 |
| 5.90 | −1.50 | −1.43 |
| 6.00 | −1.40 | −1.17 |
| 6.10 | −1.24 | −0.78 |
| 6.20 | −1.08 | −0.44 |
| 6.30 | −0.88 | −0.25 |
| 6.40 | −0.85 | −0.24 |
| 6.50 | −1.02 | −0.31 |
| 6.60 | −1.19 | −0.40 |
| 6.70 | −1.03 | −0.33 |
| 6.80 | −0.66 | −0.08 |
| 6.90 | −0.01 | 0.26 |
| 7.00 | 0.92 | 0.71 |
| 7.10 | 2.02 | 1.33 |
| 7.20 | 2.95 | 1.90 |
| 7.30 | 2.21 | 1.39 |
| 7.40 | 0.39 | 0.15 |
| 7.50 | −0.45 | −0.44 |
| 7.60 | −0.66 | −0.61 |
| 7.70 | −0.73 | −0.57 |
| 7.80 | −0.13 | −0.06 |
| 7.90 | 0.73 | 0.58 |
| 8.00 | 0.22 | 0.46 |

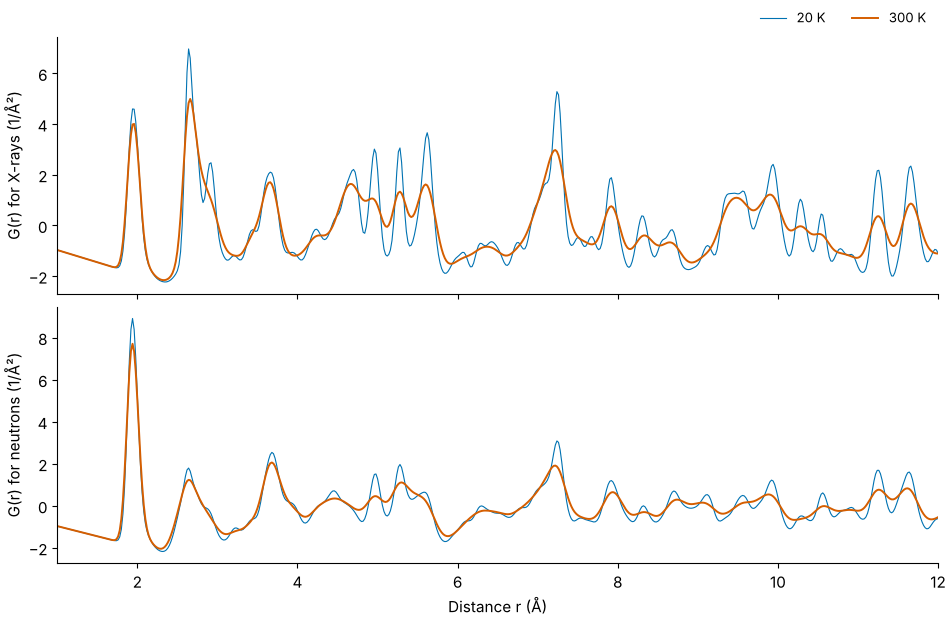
The reduced pair distribution function of S326 at 20 and 300 K, weighted for X-rays and for neutrons. The peaks' widths come from harmonic vibration alone, with no instrument's blur.

#### Kinetic energies and isotopes

An atom's kinetic energy K is half of its share of every mode's energy, and its mean force constant is its mass times its mean square angular frequency. K exceeds the classical 3kT/2 by an amount that, when hot, goes as the force constant over the mass, so among one element's sites the stiffest draws the heavy isotopes most. Modes too soft to count elsewhere are given their classical energy here. For a nominal isotope one unit heavier than the element's mean mass m, whether or not it has one, ln β = (K/kT − 3/2)/(m + 1), to first order in the mass. For the first site below at 300 K that is (56.212/25.852 − 1.5)/(16.00 + 1) = 39.67×10⁻³. Between two phases at equilibrium the difference of their 1000 ln β is the vibrational part of the fractionation, per thousand. In the heaviest elements the nucleus's size matters more.

| Element | Atoms | Nearest neighbour (Å) | K at 20 K (meV) | K at 300 K | K at 600 K | Force constant (N/m) | 1000 ln β at 300 K | At 600 K |
| --- | --- | --- | --- | --- | --- | --- | --- | --- |
| O | 1 | 1.952 | 45.565 | 56.212 | 87.001 | 247 | 39.67 | 10.75 |
| O | 1 | 1.940 | 43.088 | 54.264 | 85.830 | 215 | 35.24 | 9.41 |
| O | 1 | 1.959 | 46.507 | 56.643 | 87.192 | 251 | 40.65 | 10.96 |
| O | 1 | 1.981 | 46.485 | 56.803 | 87.333 | 256 | 41.02 | 11.12 |
| F | 1 | 1.945 | 27.979 | 46.452 | 81.588 | 124 | 14.84 | 3.90 |
| F | 1 | 1.905 | 28.940 | 47.571 | 82.237 | 144 | 17.01 | 4.53 |
| F | 1 | 1.913 | 28.536 | 46.788 | 81.773 | 129 | 15.49 | 4.08 |
| F | 1 | 1.925 | 28.215 | 46.571 | 81.650 | 126 | 15.07 | 3.96 |
| F | 1 | 1.897 | 30.613 | 47.705 | 82.255 | 144 | 17.27 | 4.54 |
| F | 1 | 1.909 | 28.314 | 46.959 | 81.881 | 133 | 15.82 | 4.18 |
| F | 1 | 1.930 | 28.184 | 46.578 | 81.658 | 126 | 15.09 | 3.97 |
| F | 1 | 1.898 | 27.306 | 46.439 | 81.598 | 124 | 14.82 | 3.91 |
| F | 1 | 1.915 | 27.578 | 46.552 | 81.663 | 126 | 15.04 | 3.97 |
| F | 1 | 2.071 | 27.767 | 45.817 | 81.208 | 111 | 13.62 | 3.53 |
| F | 1 | 1.923 | 27.098 | 46.495 | 81.646 | 126 | 14.93 | 3.96 |
| F | 1 | 1.949 | 28.195 | 46.557 | 81.645 | 125 | 15.05 | 3.95 |
| F | 1 | 1.937 | 27.513 | 46.592 | 81.683 | 127 | 15.11 | 3.99 |
| F | 1 | 1.883 | 29.607 | 47.792 | 82.353 | 148 | 17.44 | 4.64 |
| F | 1 | 1.921 | 28.251 | 46.854 | 81.823 | 131 | 15.62 | 4.13 |
| F | 1 | 1.940 | 27.657 | 46.458 | 81.599 | 124 | 14.86 | 3.91 |
| F | 1 | 1.914 | 28.153 | 46.626 | 81.686 | 127 | 15.18 | 3.99 |
| F | 1 | 1.916 | 27.957 | 46.896 | 81.865 | 133 | 15.70 | 4.17 |
| F | 1 | 1.887 | 28.533 | 47.055 | 81.940 | 135 | 16.01 | 4.24 |
| F | 1 | 2.016 | 26.280 | 45.311 | 80.953 | 104 | 12.64 | 3.28 |
| F | 1 | 1.921 | 28.953 | 46.832 | 81.779 | 129 | 15.58 | 4.08 |
| F | 1 | 1.891 | 28.419 | 47.315 | 82.100 | 140 | 16.51 | 4.39 |
| F | 1 | 1.920 | 29.764 | 47.554 | 82.203 | 143 | 16.97 | 4.49 |
| F | 1 | 1.920 | 28.369 | 46.593 | 81.654 | 126 | 15.12 | 3.96 |
| F | 1 | 1.914 | 28.453 | 46.954 | 81.882 | 133 | 15.81 | 4.18 |
| F | 1 | 1.922 | 30.573 | 47.712 | 82.262 | 144 | 17.28 | 4.55 |
| F | 1 | 1.943 | 27.528 | 46.151 | 81.416 | 118 | 14.26 | 3.73 |
| F | 1 | 1.928 | 28.649 | 47.049 | 81.930 | 134 | 16.00 | 4.23 |
| Fe | 1 | 1.883 | 25.611 | 45.689 | 81.189 | 328 | 4.70 | 1.24 |
| Fe | 1 | 1.905 | 25.909 | 45.657 | 81.156 | 324 | 4.68 | 1.23 |
| Fe | 1 | 1.891 | 25.453 | 45.339 | 80.985 | 308 | 4.46 | 1.17 |
| Fe | 1 | 1.928 | 25.960 | 45.539 | 81.086 | 317 | 4.60 | 1.20 |
| Fe | 1 | 1.914 | 25.110 | 45.081 | 80.835 | 295 | 4.29 | 1.12 |
| Fe | 1 | 1.887 | 25.774 | 45.565 | 81.109 | 320 | 4.62 | 1.21 |
| Fe | 1 | 1.916 | 25.397 | 45.181 | 80.895 | 300 | 4.36 | 1.14 |
| Fe | 1 | 1.921 | 23.349 | 44.384 | 80.472 | 262 | 3.81 | 0.99 |
| Fe | 1 | 1.943 | 23.261 | 44.183 | 80.356 | 251 | 3.68 | 0.95 |
| Fe | 1 | 1.923 | 24.744 | 44.902 | 80.744 | 286 | 4.17 | 1.08 |
| Pd | 1 | 1.983 | 15.276 | 41.458 | 78.942 | 237 | 0.96 | 0.25 |
| Pd | 1 | 1.968 | 15.255 | 41.504 | 78.969 | 242 | 0.98 | 0.25 |
| Pd | 1 | 2.059 | 10.303 | 40.033 | 78.194 | 108 | 0.45 | 0.11 |
| Pd | 1 | 2.011 | 15.202 | 41.378 | 78.897 | 229 | 0.94 | 0.24 |
| Pd | 1 | 2.014 | 10.732 | 40.210 | 78.288 | 125 | 0.52 | 0.13 |
| Pd | 1 | 2.000 | 14.004 | 40.915 | 78.651 | 186 | 0.77 | 0.20 |
| Pd | 1 | 2.002 | 15.421 | 41.460 | 78.941 | 236 | 0.97 | 0.25 |
| Pd | 1 | 1.987 | 15.073 | 41.387 | 78.902 | 230 | 0.94 | 0.24 |

### Limits

The motion is harmonic, so the peaks are symmetric. These values have no error bar of their own. For these phonons DFT's structure of S326 was relaxed afresh in the learned potential, which changed it by 0.6% in volume and up to 0.33 Å in an atom's place. The phonons are those of the result, which can differ from the search's structure too. The potential has no spins, so magnetic order, its heat capacity and its coupling to the lattice are left out. No separate long-range electric term is added to the phonons, so the splitting of longitudinal from transverse optical modes is missing at Γ and rough near it.
